# Simulated properties of MnAsTe4F, polymorph S7

The nominal charges in MnAsTe4F are Mn +4, As +5, Te -2 and F -1. A structure search gave the polymorphs and their orderings their names. “The learned potential” is the interatomic potential of that search. Our DFT code, like VASP, is a plane-wave DFT code. r²SCAN+EpsX is a hybrid whose share of exact exchange is set by the crystal's calculated ε∞. These logs supplement a report on the compound, whose other calculations supply the inputs that aren't derived here.

S7, an ordered state, as relaxed in r²SCAN+rVV10 with no U, in fractional coordinates:
P1; a 4.054, b 8.100, c 12.500, α 78.4, β 80.8, γ 75.8
Mn 0.403 0.181 0.070
Mn 0.763 0.530 0.006
Te 0.031 0.707 0.292
Te 0.535 0.528 0.461
Te 0.892 0.486 0.787
Te 0.139 0.908 0.864
Te 0.511 0.204 0.825
Te 0.563 0.817 0.115
Te 0.298 0.153 0.317
Te 0.757 0.989 0.562
As 0.701 0.382 0.286
As 0.294 0.808 0.666
F 0.277 0.462 0.044
F 0.872 0.249 0.065
Mn has 5 or 6 Te/F at 2.09–3.02 Å; As has 3 Te at 2.61–2.70 Å; Te–Te contacts of 2.98–3.07 Å.
By those neighbours, the Mn polyhedra share corners and edges with one another and form sheets; the As polyhedra share corners with one another and form chains. All the bonds between cations and anions together form isolated groups, chains and sheets.

A calculation below may use another cell or other axes, or relax the structure again.

## Magnetism of MnAsTe4F, polymorph S7

These runs look for the magnetic ground state. They fix a Hubbard U, try several fillings of the open shells, and go on to compare spin orders where there are any to compare.

Starting structure, polymorph S7, as r²SCAN+rVV10 relaxed it
atoms  volume (Å³ an atom)
14     27.652

Our DFT code, linear response in r²SCAN+U, polymorph S7, in a first state, with U in = Mn 4.0 eV, cell repeated 2×1×1
Crystal: 28 atoms, lattice volume = 774.256 Å³
Mn (atom 2 and its equivalents): n₀ = 5.1835, χ₀ = -0.0503 eV⁻¹, χ = -0.0440 eV⁻¹, U = 2.847 eV
Mn (atom 3 and its equivalents): n₀ = 5.1741, χ₀ = -0.0505 eV⁻¹, χ = -0.0442 eV⁻¹, U = 2.822 eV

Our DFT code, linear response in r²SCAN+U, polymorph S7, in the lowest state of the search below, with U in = Mn 2.83 eV, cell repeated 2×1×1
Crystal: 28 atoms, lattice volume = 774.256 Å³
Mn (atom 2 and its equivalents): n₀ = 5.2052, χ₀ = -0.0607 eV⁻¹, χ = -0.0512 eV⁻¹, U = 3.057 eV
Mn (atom 3 and its equivalents): n₀ = 5.1969, χ₀ = -0.0620 eV⁻¹, χ = -0.0522 eV⁻¹, U = 3.043 eV

U by element, polymorph S7. The U used comes from the state before the last search, as the mean over that element's sites, and the last column is how far it moves when recalculated in that search's lowest state
element  U used (eV)  from             change (eV)
Mn       2.83         linear response  0.22

Occupation-matrix control in r²SCAN+U, polymorph S7, Mn with 3 electrons: 12 of 12 starts converged, and the lowest 11 end within 1 meV an ion of each other
above lowest (eV an ion)  gap (eV)  moments (μB)
0.0000                    0.63      Mn +4.17,+4.21

Our DFT code, U-ramping in r²SCAN+U, polymorph S7 (some columns)
ramp step   1: up U = 0.0000 eV  F+E_penalty+E_count = -75118.21728316 eV  (n_scf = 25, accepted)
ramp step   2: up U = 0.2500 eV  F+E_penalty+E_count = -75118.14042243 eV  (n_scf = 10, accepted)
ramp step   3: up U = 0.5000 eV  F+E_penalty+E_count = -75118.06564027 eV  (n_scf = 10, accepted)
ramp step   4: up U = 1.0000 eV  F+E_penalty+E_count = -75117.92198975 eV  (n_scf = 12, accepted)
ramp step   5: up U = 1.5000 eV  F+E_penalty+E_count = -75117.78574240 eV  (n_scf = 11, accepted)
ramp step   6: up U = 2.2500 eV  F+E_penalty+E_count = -75117.59413544 eV  (n_scf = 12, accepted)
ramp step   7: up U = 2.8300 eV  F+E_penalty+E_count = -75117.45561452 eV  (n_scf = 11, accepted)

The routes to the ground state at that U, polymorph S7. Each is named for its start, which the run is free to leave. The fillings tried have the nominal charge's count of electrons, or one within an electron of it. Where none of them beat the state that the search began with, an element's lowest filling is that state's
route                          E (eV)        gap (eV)  moments (μB)
lowest of all                  -75117.45561  0.632     Mn +4.17,+4.21
each element's lowest filling  -75117.45561  0.632     Mn +4.17,+4.21
Our code's search              -75117.45561  0.632     Mn +4.17,+4.21
U-ramping                      -75117.45561  0.632     Mn +4.17,+4.21

The state that goes on, after relaxation of the cell and atoms in r²SCAN+U+D4, polymorph S7
state      atoms  volume (Å³ an atom)  space group  E (eV)        gap (eV)  moments (μB)
filling 1  14     28.193               P1           -75119.24271  0.331     Mn +4.19,+4.23

The primitive cell to which the supercells and wavevectors below refer, and its spins, polymorph S7
a =   4.0730   0.0171  -0.0084  (Å; length 4.073)
b =  -1.9986   7.9376   0.0058  (Å; length 8.185)
c =   2.0026  -2.0780  12.1908  (Å; length 12.528)
element  fractional position   moment (μB)
Mn       0.5988 0.1797 0.9291  +4.19
Mn       0.2350 0.5262 0.9937  +4.23

Collinear spin orders in r²SCAN+U, polymorph S7: the lowest 14 of 47, each against parallel spins in its own supercell (rows of the matrix on the primitive cell)
supercell    spins     above parallel (meV a primitive cell)  gap (eV)
102/013/004  uuddduud  -9.417                                 0.46
120/040/001  uuuddddu  -9.409                                 0.46
200/010/001  uudd      -9.390                                 0.74
101/011/002  uddu      -9.370                                 0.75
101/010/002  uudd      -9.227                                 0.75
110/020/001  uddu      -9.213                                 0.74
101/010/002  uddu      -6.342                                 0.73
120/040/001  uududdud  -6.246                                 0.45
110/020/001  uudd      -6.228                                 0.73
200/010/001  uddu      -6.208                                 0.73
101/011/002  uudd      -6.065                                 0.73
102/012/003  uuuddu    -5.845                                 0.71
110/030/001  ududdu    -5.777                                 0.71
102/010/003  uududd    -5.744                                 0.70

The order that is called the lowest from here on, polymorph S7
uddu in 101/011/002
It lies 0.047 meV a primitive cell above uuddduud in 102/013/004, and is taken because a near-tie goes to the earlier supercell in a fixed list, and to parallel spins.

Heisenberg fit, E = −Σ J s·s′ over pairs of unit spins within 12.75 Å, polymorph S7: 47 orders, rms energy 5.108 meV, rms miss of an order that is left out 0.121 meV
pair   distance (Å)  pairs a cell  J (meV)  error (meV)
Mn–Mn  3.41–3.41     2             -0.112   0.013
Mn–Mn  4.07–4.07     2             -2.067   0.012
Mn–Mn  5.39–5.39     1             1.515    0.016
Mn–Mn  6.69–6.71     3             -0.014   0.010
Mn–Mn  6.79–6.79     1             -0.042   0.017
Mn–Mn  8.15–8.15     2             0.029    0.007
Mn–Mn  8.19–8.19     2             0.021    0.008
Mn–Mn  8.22–8.22     2             0.011    0.008
Mn–Mn  9.71–9.71     1             0.003    0.021
Mn–Mn  9.82–9.82     1             -0.007   0.021
Mn–Mn  9.98–9.98     2             -0.178   0.008
Mn–Mn  10.07–10.07   2             -0.170   0.008
Mn–Mn  10.54–10.54   2             0.019    0.015
Mn–Mn  10.59–10.59   1             0.005    0.015
Mn–Mn  11.32–11.32   1             -0.011   0.015
Mn–Mn  11.38–11.38   1             -0.019   0.016
Mn–Mn  12.03–12.03   2             -0.024   0.010
Mn–Mn  12.22–12.22   2             0.010    0.011
Mn–Mn  12.34–12.34   1             -0.051   0.015
Mn–Mn  12.53–12.53   2             0.001    0.007
Mn–Mn  12.55–12.55   2             -0.011   0.006

Our DFT code, HSE06, polymorph S7, the lowest order, run in supercell 101/011/002
Crystal: 28 atoms, lattice volume = 789.391 Å³
Magnetization: 0.0000 μB (202.0000 up, 202.0000 down)
Absolute magnetization: 19.7852 μB (∫|ρ↑−ρ↓|, with the PAW one-centre terms)
E sigma→0 (E₀):  -150009.425376 eV

Our DFT code, HSE06, polymorph S7, a rival (uudd in 101/011/002), run in supercell 101/011/002
Crystal: 28 atoms, lattice volume = 789.391 Å³
Magnetization: 0.0000 μB (202.0000 up, 202.0000 down)
Absolute magnetization: 19.6949 μB (∫|ρ↑−ρ↓|, with the PAW one-centre terms)
E sigma→0 (E₀):  -150009.426621 eV

Classical Monte Carlo on the fitted couplings, without anisotropy, polymorph S7. The order parameter m is the root of the spins' share in their strongest wavevector, and the other columns are the largest cell's. χ is from the net moment's mean square with nothing subtracted, so in a cell with a net moment it grows with the cell
T (K)  m, 480 spins  m, 1536 spins  m, 4224 spins  C (k_B a spin)  χ (μB/T a spin)  net moment / saturation  wavevector
1.94   0.706         0.887          0.898          0.91            0.0836           0.003                    0.455 0.833 0.875
2.39   0.667         0.830          0.869          1.27            0.0762           0.003                    0.455 0.833 0.875
3.18   0.542         0.788          0.826          1.24            0.071            0.003                    0.455 0.833 0.875
4.21   0.492         0.505          0.759          1.24            0.0846           0.004                    0.455 0.833 0.875
5.21   0.429         0.311          0.696          1.10            0.0742           0.004                    0.455 0.833 0.875
6.92   0.374         0.249          0.299          1.26            0.077            0.005                    0.455 0.75 0.75
9.18   0.319         0.201          0.155          1.40            0.0844           0.006                    0.455 0.75 0.75
11.3   0.283         0.174          0.120          1.14            0.0929           0.007                    0.455 0.75 0.75
15.1   0.232         0.144          0.093          0.81            0.102            0.009                    0.455 0.75 0.875

Peaks in that Monte Carlo, polymorph S7
spins  peak of m's variance (K)  maximum of smoothed C (K)  its height (k_B a spin)
480    1.51                      11.3                       1.19
1536   4.3                       4.21                       1.50
4224   6.45                      6                          1.37
peak of m's variance for 8 sets of couplings drawn from the fit's errors, each cooled through half as many temperatures, 480 spins (K): 2.71, 5.56, 6.6, 2.03, 2.27, 5.35, 2.54, 2.7
their standard deviation (K): 1.8
m at the lowest temperature (0.542 K), from the smallest cell to the largest: 0.931, 0.968, 0.969
the largest cell's strongest wavevector at the 38 temperatures below the peak: 0.455 0.833 0.875 at 38
its highest m there: 0.969

The lowest order after its own relaxation in r²SCAN+U+D4, polymorph S7. A supercell has its own k-mesh, so this energy doesn't compare with the primitive cell's
state         atoms  volume (Å³ an atom)  space group  E (eV)         gap (eV)  moments (μB)
lowest order  28     28.178               P1           -150238.50506  0.465     Mn +4.19,-4.22,-4.19,+4.22



Our DFT code, the lowest of the runs with spin–orbit coupling, polymorph S7. Fully relativistic potentials give this energy a zero of its own
Magnetization: |M| = 0.0000 μB,  M = (-0.0000, +0.0000, -0.0000) μB
E sigma→0 (E₀):  -150035.905720 eV
--- Hubbard shell moments (per corrected site; Tr N in electrons; μ in μ_B) ---
  shell 0 (Mn): Tr N=5.2000  μ_S=(+4.2079, +2.0932, +0.7312)  μ_L=(+0.0064, +0.0015, +0.0006)  μ=(+4.2143, +2.0947, +0.7318)
  shell 1 (Mn): Tr N=5.1923  μ_S=(-4.2159, -2.0972, -0.7324)  μ_L=(-0.0061, -0.0031, -0.0014)  μ=(-4.2220, -2.1003, -0.7338)
  shell 2 (Mn): Tr N=5.2000  μ_S=(-4.2079, -2.0932, -0.7312)  μ_L=(-0.0064, -0.0015, -0.0006)  μ=(-4.2143, -2.0947, -0.7318)
  shell 3 (Mn): Tr N=5.1923  μ_S=(+4.2159, +2.0972, +0.7324)  μ_L=(+0.0061, +0.0031, +0.0014)  μ=(+4.2220, +2.1003, +0.7338)

### Limits

An order is the lowest only among the collinear ones that were tried, and on the one state of the open shells that they started from. Any temperature is for classical spins with fitted couplings. For an open f shell that isn't half filled, those leave out the shell's large anisotropy, and the temperature is no prediction.

## Thermal expansion and heat capacity of polymorph S7

The phonons here are calculated in the learned interatomic potential that was used for the structure search.

A harmonic crystal doesn't expand. A real one does because its frequencies change with strain, so that straining it can lower the phonons' free energy at the cost of some elastic energy. Two routes are taken. The first expands to first order about the static structure, which gives every direction. The second finds the least of the free energy over several volumes, which also gives the bulk modulus against temperature, but it keeps the static shape of the cell at each volume. Neither includes the change of frequency that the phonons' own amplitudes bring.

### Polymorph S7

The structure (P1, 14 atoms) was taken from DFT and relaxed again in the learned potential, since phonons need a structure at rest in the forces that are used. Its volume went from 27.652 to 26.978 Å³ per atom, a change of −2.4%, and the furthest that an atom moved within the cell was 0.138 Å. The conventional cell is then a = 4.001, b = 8.027 and c = 12.477 Å, with α = 78.6°, β = 80.8° and γ = 75.6°.

The force constants come from moving each of the 14 atoms of the primitive cell by ±0.02 Å along three axes, in a supercell of 196 atoms whose shortest repeat is 18.3 Å. On a mesh of 20×10×6 wave vectors, which avoids Γ, the frequencies reach 13.52 THz and average 4.01 THz. As interpolated, the lowest is imaginary, at 0.01i THz, and the 0.02% of the modes that are imaginary or under 0.1 THz are left out of every sum.

The softest interpolated modes were calculated again in supercells that hold their wave vectors, which are given in the conventional cell's reciprocal axes.

| q | Atoms in the supercell | Lowest mode as interpolated (THz) | Calculated directly (THz) |
| --- | --- | --- | --- |
| (0, 0, −1/6) | 84 | 0.13i | 0.19 |
| (0, 1/8, 3/8) | 112 | 0.20i | 0.39 |

The mesh's modes are spread as follows, per atom of the crystal. Each mode is divided among the elements by their shares of its kinetic energy.

| Frequency (THz) | All | F | Mn | As | Te |
| --- | --- | --- | --- | --- | --- |
| 0.00 to 0.45 | 0.0156 | 0.0004 | 0.0012 | 0.0015 | 0.0125 |
| 0.45 to 0.90 | 0.0629 | 0.0014 | 0.0050 | 0.0056 | 0.0508 |
| 0.90 to 1.35 | 0.2410 | 0.0029 | 0.0136 | 0.0216 | 0.2029 |
| 1.35 to 1.80 | 0.2780 | 0.0035 | 0.0193 | 0.0340 | 0.2211 |
| 1.80 to 2.25 | 0.2188 | 0.0039 | 0.0263 | 0.0282 | 0.1604 |
| 2.25 to 2.70 | 0.3157 | 0.0044 | 0.0397 | 0.0307 | 0.2408 |
| 2.70 to 3.16 | 0.2819 | 0.0029 | 0.0205 | 0.0212 | 0.2373 |
| 3.16 to 3.61 | 0.2129 | 0.0056 | 0.0171 | 0.0031 | 0.1870 |
| 3.61 to 4.06 | 0.1876 | 0.0088 | 0.0411 | 0.0023 | 0.1355 |
| 4.06 to 4.51 | 0.1329 | 0.0345 | 0.0268 | 0.0020 | 0.0696 |
| 4.51 to 4.96 | 0.1392 | 0.0558 | 0.0222 | 0.0235 | 0.0376 |
| 4.96 to 5.41 | 0.2283 | 0.0246 | 0.0231 | 0.1078 | 0.0728 |
| 5.41 to 5.86 | 0.1264 | 0.0093 | 0.0260 | 0.0591 | 0.0320 |
| 5.86 to 6.31 | 0.1017 | 0.0175 | 0.0309 | 0.0307 | 0.0226 |
| 6.31 to 6.76 | 0.1010 | 0.0181 | 0.0277 | 0.0350 | 0.0201 |
| 6.76 to 7.21 | 0.0776 | 0.0219 | 0.0244 | 0.0215 | 0.0098 |
| 7.21 to 7.66 | 0.0450 | 0.0234 | 0.0208 | 0.0004 | 0.0004 |
| 7.66 to 8.11 | 0.0407 | 0.0207 | 0.0193 | 0.0004 | 0.0003 |
| 8.11 to 8.56 | 0.0220 | 0.0163 | 0.0055 | 0.0000 | 0.0002 |
| 8.56 to 9.02 | 0.0244 | 0.0212 | 0.0030 | 0.0000 | 0.0002 |
| 9.02 to 9.47 | 0.0036 | 0.0032 | 0.0004 | 0.0000 | 0.0000 |
| 10.37 to 10.82 | 0.0143 | 0.0115 | 0.0028 | 0.0000 | 0.0000 |
| 10.82 to 11.27 | 0.0143 | 0.0119 | 0.0024 | 0.0000 | 0.0000 |
| 11.27 to 11.72 | 0.0143 | 0.0124 | 0.0018 | 0.0000 | 0.0000 |
| 11.72 to 12.17 | 0.0286 | 0.0266 | 0.0019 | 0.0000 | 0.0001 |
| 13.07 to 13.52 | 0.0714 | 0.0656 | 0.0058 | 0.0000 | 0.0001 |

#### Heat capacity and entropy

With x = hν/kT, a mode adds k·x²eˣ/(eˣ − 1)² to the heat capacity, k[x/(eˣ − 1) − ln(1 − e⁻ˣ)] to the entropy, and hν/2 + kT ln(1 − e⁻ˣ) to the free energy. These are averaged over the mesh, and given per atom. The mean square frequency is 23.27 THz², which corresponds to a Debye temperature of (h/k)·√(5⟨ν²⟩/3) = 299 K.

| T (K) | Free energy (meV) | Energy (meV) | Entropy (k) | Cv (k) | Cv (J/(g K)) |
| --- | --- | --- | --- | --- | --- |
| 0 | 24.87 | 24.87 | 0.0000 | 0.0000 | 0.0000 |
| 30 | 24.55 | 25.57 | 0.3946 | 0.7421 | 0.0655 |
| 40 | 24.10 | 26.35 | 0.6542 | 1.0719 | 0.0946 |
| 50 | 23.42 | 27.40 | 0.9249 | 1.3569 | 0.1198 |
| 75 | 20.71 | 30.93 | 1.5823 | 1.8802 | 0.1660 |
| 100 | 16.65 | 35.36 | 2.1715 | 2.2060 | 0.1948 |
| 125 | 11.40 | 40.36 | 2.6878 | 2.4145 | 0.2132 |
| 150 | 5.11 | 45.72 | 3.1411 | 2.5537 | 0.2255 |
| 200 | −10.12 | 57.12 | 3.9011 | 2.7197 | 0.2401 |
| 250 | −28.30 | 69.05 | 4.5186 | 2.8096 | 0.2480 |
| 300 | −48.91 | 81.28 | 5.0360 | 2.8630 | 0.2528 |
| 350 | −71.59 | 93.69 | 5.4800 | 2.8970 | 0.2558 |
| 400 | −96.06 | 106.22 | 5.8685 | 2.9198 | 0.2578 |
| 450 | −122.10 | 118.84 | 6.2133 | 2.9359 | 0.2592 |
| 500 | −149.55 | 131.52 | 6.5233 | 2.9476 | 0.2602 |
| 600 | −208.15 | 156.99 | 7.0622 | 2.9630 | 0.2616 |
| 700 | −271.03 | 182.57 | 7.5197 | 2.9725 | 0.2624 |
| 800 | −337.58 | 208.21 | 7.9171 | 2.9787 | 0.2630 |
| 900 | −407.35 | 233.90 | 8.2682 | 2.9830 | 0.2634 |
| 1000 | −479.97 | 259.62 | 8.5826 | 2.9861 | 0.2636 |

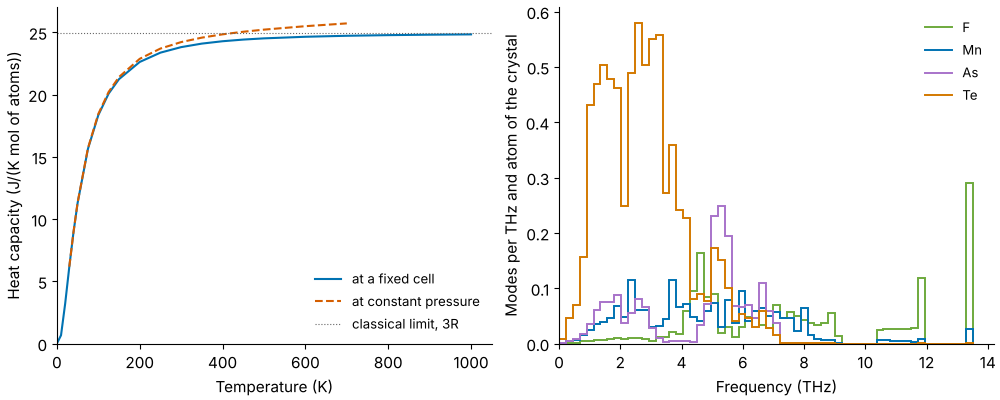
The lattice's heat capacity in S7 (left), and the density of the phonons from which it comes, divided among the elements by their shares of each mode's kinetic energy (right). The curve at constant pressure ends before the strain from warming passes 1.7% in the mean or 3% in one direction.

#### Stiffness

The cell was strained by ±0.6% in each of the six Voigt directions, with shears as engineering strains, and its atoms were relaxed each time. x, y and z are the Cartesian axes in which the conventional cell's unit vectors are a = (−1.000, 0.000, 0.000), b = (−0.249, 0.969, 0.000), c = (−0.160, 0.164, −0.973). Stresses are in GPa, and positive in tension.

| Strain | xx | yy | zz | yz | xz | xy | Energy (meV/atom) | Largest shift (Å) |
| --- | --- | --- | --- | --- | --- | --- | --- | --- |
| +xx | 0.467 | 0.112 | 0.085 | 0.007 | 0.000 | 0.000 | 0.238 | 0.024 |
| −xx | −0.450 | −0.090 | −0.083 | 0.012 | 0.000 | 0.000 | 0.227 | 0.033 |
| +yy | 0.111 | 0.281 | 0.099 | −0.027 | 0.000 | 0.000 | 0.144 | 0.022 |
| −yy | −0.090 | −0.269 | −0.101 | 0.041 | 0.000 | 0.000 | 0.137 | 0.029 |
| +zz | 0.083 | 0.098 | 0.185 | −0.013 | 0.000 | 0.000 | 0.095 | 0.028 |
| −zz | −0.092 | −0.108 | −0.202 | 0.014 | 0.000 | 0.000 | 0.101 | 0.027 |
| +yz | 0.007 | −0.027 | −0.015 | 0.078 | 0.000 | 0.000 | 0.039 | 0.015 |
| −yz | 0.031 | 0.058 | 0.018 | −0.055 | 0.000 | 0.000 | 0.039 | 0.025 |
| +xz | −0.002 | 0.000 | −0.002 | 0.000 | 0.068 | 0.027 | 0.034 | 0.028 |
| −xz | −0.002 | 0.000 | −0.002 | 0.000 | −0.068 | −0.027 | 0.034 | 0.028 |
| +xy | 0.012 | 0.010 | 0.002 | 0.007 | 0.023 | 0.087 | 0.048 | 0.023 |
| −xy | 0.012 | 0.010 | 0.002 | 0.007 | −0.023 | −0.087 | 0.048 | 0.023 |

Each column of the stiffness is the difference between two such stresses over 0.012. So C₁₁ = (0.467 − (−0.450))/0.012 = 76.4 GPa. Making the matrix symmetric and giving it the relaxed structure's symmetry changes no entry by more than 0.8 GPa.

| C (GPa) | xx | yy | zz | yz | xz | xy |
| --- | --- | --- | --- | --- | --- | --- |
| xx | 76.4 | 16.8 | 14.3 | −1.2 | 0.0 | 0.0 |
| yy | 16.8 | 45.9 | 16.9 | −6.3 | 0.0 | 0.0 |
| zz | 14.3 | 16.9 | 32.2 | −2.5 | 0.0 | 0.0 |
| yz | −1.2 | −6.3 | −2.5 | 11.1 | 0.0 | 0.0 |
| xz | 0.0 | 0.0 | 0.0 | 0.0 | 11.3 | 4.1 |
| xy | 0.0 | 0.0 | 0.0 | 0.0 | 4.1 | 14.6 |

Its least eigenvalue is 8.5 GPa, so it resists every strain. Its inverse is the compliance S, and one over the sum of S's upper left nine entries is the static bulk modulus under even pressure, 24.0 GPa.

#### Grüneisen parameters

The force constants were calculated again in each of the twelve strained cells. A mode with eigenvector e and angular frequency ω then has γᵢ = −⟨e|∂D/∂εᵢ|e⟩/(2ω²) = −∂ln ω/∂εᵢ, where D is the dynamical matrix, and its volume parameter is the mean of γ along x, y and z. The optical modes at Γ are these. Each tensor is given the relaxed structure's symmetry, since a supercell can have less. Modes within 0.005 THz share their mean. No separate long-range electric term is added to the phonons, so the splitting of longitudinal from transverse optical modes is missing at Γ and rough near it.

| Mode | THz | Mostly | γ xx | γ yy | γ zz | γ volume |
| --- | --- | --- | --- | --- | --- | --- |
| 4 | 0.89 | Te 84% | 8.49 | 9.83 | 3.92 | 7.42 |
| 5 | 0.92 | Te 94% | 1.99 | 0.82 | 2.80 | 1.87 |
| 6 | 1.16 | Te 54% | 1.45 | −0.86 | 0.84 | 0.48 |
| 7 | 1.26 | Te 79% | 1.42 | 2.75 | 4.38 | 2.85 |
| 8 | 1.34 | Te 68% | 4.54 | 5.15 | 1.97 | 3.89 |
| 9 | 1.38 | Te 63% | 2.34 | −0.21 | 0.39 | 0.84 |
| 10 | 1.40 | Te 81% | 1.33 | 1.13 | 1.85 | 1.44 |
| 11 | 1.63 | Te 56% | 1.46 | 0.81 | 1.00 | 1.09 |
| 12 | 1.70 | Te 78% | 1.15 | 2.29 | 2.91 | 2.12 |
| 13 | 1.88 | Te 69% | 0.42 | 0.20 | 2.18 | 0.93 |
| 14 | 1.95 | Te 90% | 5.48 | 1.59 | 1.46 | 2.84 |
| 15 | 2.11 | Te 81% | 2.83 | 1.11 | 0.41 | 1.45 |
| 16 | 2.29 | Te 53% | 0.54 | 0.52 | 2.68 | 1.25 |
| 17 | 2.53 | Te 82% | 0.48 | 0.53 | 0.79 | 0.60 |
| 18 | 2.81 | Te 75% | 0.49 | 0.24 | 1.59 | 0.77 |
| 19 | 3.03 | Te 99% | 0.28 | 0.20 | 0.21 | 0.23 |
| 20 | 3.05 | Te 88% | 0.97 | 1.13 | 1.16 | 1.09 |
| 21 | 3.12 | Te 100% | 1.49 | 1.36 | 0.44 | 1.09 |
| 22 | 3.29 | Te 95% | 0.95 | 1.30 | 0.13 | 0.79 |
| 23 | 3.32 | Te 95% | 0.58 | 1.05 | −0.02 | 0.54 |
| 24 | 3.73 | Te 55% | −1.06 | −0.74 | 2.23 | 0.14 |
| 25 | 4.19 | Te 68% | −0.48 | 0.23 | 0.57 | 0.10 |
| 26 | 4.23 | Te 77% | 0.59 | 0.19 | 0.15 | 0.31 |
| 27 | 4.25 | Mn 90% | 1.13 | 0.21 | −0.04 | 0.43 |
| 28 | 4.46 | Te 50% | −0.85 | −0.36 | 0.51 | −0.23 |
| 29 | 4.56 | Te 62% | −0.19 | −0.15 | 0.33 | −0.01 |
| 30 | 4.62 | As 52% | 1.86 | 0.10 | −0.37 | 0.53 |
| 31 | 5.02 | As 62% | 2.45 | −0.34 | 0.22 | 0.78 |
| 32 | 5.22 | F 49% | −0.58 | 0.95 | 0.08 | 0.15 |
| 33 | 5.33 | As 59% | −0.08 | −0.07 | 0.24 | 0.03 |
| 34 | 5.91 | Mn 68% | −1.01 | 0.78 | −0.03 | −0.09 |
| 35 | 6.15 | As 59% | 0.82 | 0.03 | 0.21 | 0.35 |
| 36 | 6.41 | Mn 52% | −0.01 | 0.90 | −0.10 | 0.27 |
| 37 | 6.52 | As 52% | 1.07 | 0.10 | −0.14 | 0.34 |
| 38 | 7.04 | As 67% | 0.21 | 0.01 | −0.06 | 0.06 |
| 39 | 7.69 | F 78% | −1.75 | 1.30 | 0.05 | −0.13 |
| 40 | 8.97 | F 94% | −0.38 | 2.67 | −0.09 | 0.73 |
| 41 | 10.55 | F 80% | 4.09 | −0.73 | 0.25 | 1.20 |
| 42 | 13.50 | F 88% | 4.12 | 0.40 | 0.07 | 1.53 |

Over the whole mesh, with the branches numbered by frequency at each wave vector:

| Branch | Range (THz) | Mean γ | Its standard deviation | Heat capacity at 300 K (k) | Mostly |
| --- | --- | --- | --- | --- | --- |
| 1 | 0.01i to 1.16 | 2.08 | 4.52 | 0.990 | Te 88% |
| 2 | 0.16 to 1.30 | 1.78 | 1.47 | 0.998 | Te 86% |
| 3 | 0.30 to 1.45 | 1.90 | 1.58 | 0.997 | Te 84% |
| 4 | 0.62 to 1.57 | 1.83 | 1.37 | 0.997 | Te 81% |
| 5 | 0.74 to 1.65 | 1.66 | 0.94 | 0.996 | Te 82% |
| 6 | 1.04 to 1.76 | 1.58 | 0.66 | 0.995 | Te 81% |
| 7 | 1.14 to 1.87 | 1.20 | 0.56 | 0.994 | Te 80% |
| 8 | 1.25 to 1.93 | 1.27 | 0.59 | 0.994 | Te 81% |
| 9 | 1.38 to 2.04 | 1.28 | 0.61 | 0.993 | Te 80% |
| 10 | 1.44 to 2.17 | 0.96 | 0.32 | 0.992 | Te 70% |
| 11 | 1.63 to 2.33 | 1.13 | 0.28 | 0.991 | Te 68% |
| 12 | 1.69 to 2.43 | 0.98 | 0.37 | 0.990 | Te 67% |
| 13 | 1.87 to 2.60 | 0.98 | 0.31 | 0.988 | Te 74% |
| 14 | 1.99 to 2.69 | 0.92 | 0.40 | 0.987 | Te 76% |
| 15 | 2.14 to 2.76 | 0.81 | 0.26 | 0.986 | Te 79% |
| 16 | 2.29 to 2.81 | 0.85 | 0.21 | 0.985 | Te 77% |
| 17 | 2.53 to 2.91 | 0.76 | 0.19 | 0.984 | Te 79% |
| 18 | 2.72 to 3.04 | 0.71 | 0.14 | 0.983 | Te 82% |
| 19 | 2.89 to 3.13 | 0.73 | 0.17 | 0.981 | Te 87% |
| 20 | 2.99 to 3.21 | 0.73 | 0.20 | 0.980 | Te 93% |
| 21 | 3.13 to 3.40 | 0.63 | 0.32 | 0.978 | Te 87% |
| 22 | 3.25 to 3.64 | 1.09 | 0.31 | 0.976 | Te 93% |
| 23 | 3.29 to 3.66 | 0.64 | 0.16 | 0.974 | Te 79% |
| 24 | 3.57 to 3.81 | 0.65 | 0.26 | 0.971 | Te 73% |
| 25 | 3.71 to 4.17 | 0.43 | 0.23 | 0.968 | Te 64% |
| 26 | 3.86 to 4.28 | 0.58 | 0.26 | 0.965 | Te 79% |
| 27 | 3.96 to 4.43 | −0.02 | 0.30 | 0.962 | Te 47% |
| 28 | 4.42 to 4.73 | −0.31 | 0.22 | 0.956 | F 61% |
| 29 | 4.54 to 5.05 | 0.16 | 0.26 | 0.951 | F 34% |
| 30 | 4.64 to 5.18 | 0.46 | 0.15 | 0.949 | As 41% |
| 31 | 4.95 to 5.24 | 0.50 | 0.24 | 0.946 | As 47% |
| 32 | 5.05 to 5.37 | 0.17 | 0.22 | 0.943 | As 50% |
| 33 | 5.34 to 5.65 | 0.19 | 0.17 | 0.939 | As 47% |
| 34 | 5.50 to 5.91 | 0.25 | 0.21 | 0.933 | As 35% |
| 35 | 5.59 to 6.16 | 0.39 | 0.10 | 0.930 | As 52% |
| 36 | 5.99 to 6.50 | −0.21 | 0.54 | 0.920 | Mn 31% |
| 37 | 6.45 to 6.66 | 0.16 | 0.19 | 0.912 | As 37% |
| 38 | 6.76 to 7.45 | 0.70 | 0.59 | 0.901 | Mn 34% |
| 39 | 7.06 to 7.99 | 0.18 | 0.29 | 0.889 | F 60% |
| 40 | 7.97 to 9.08 | 0.76 | 0.17 | 0.861 | F 67% |
| 41 | 10.57 to 11.90 | 0.93 | 0.15 | 0.764 | F 87% |
| 42 | 13.33 to 13.52 | 1.46 | 0.05 | 0.689 | F 92% |

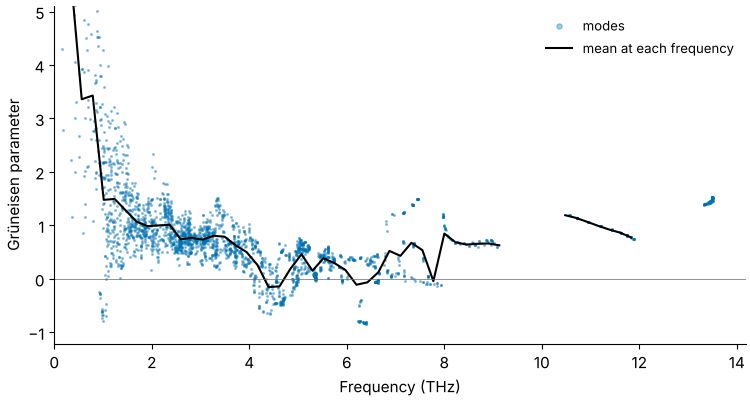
The volume Grüneisen parameters of 2,500 modes of S7 picked at random from the mesh, of which 20 lie outside the plot. A positive one softens as the crystal swells. Modes with a negative one hold 9.2% of the heat capacity at 300 K.

#### Expansion to first order

Warming at a fixed cell builds up a thermal pressure, positive in compression, whose slope with temperature is Σ c·γᵢ/V over the modes, where c is a mode's heat capacity. Letting the cell yield turns that into α = S·Σ c·γ/V. At 300 K, Cv = 2.8630 k per atom and V = 26.978 Å³ per atom, so Cv/V = 1.4652 MPa/K.

| Direction | γ, weighted by heat capacity | Thermal pressure's slope (MPa/K) | α (10⁻⁶/K) |
| --- | --- | --- | --- |
| xx | 0.894 | 1.309 | 10.86 |
| yy | 0.831 | 1.218 | 7.86 |
| zz | 0.719 | 1.054 | 19.65 |
| yz | −0.485 | −0.711 | −54.12 |
| xz | 0.000 | 0.000 | −0.02 |
| xy | 0.000 | 0.000 | −0.01 |

The first three add up to a volume coefficient of 38.4×10⁻⁶/K, and the shears are engineering strains. The tensor's principal values are −13.9, 10.9, 41.4×10⁻⁶/K. Zero-point motion alone swells the static cell by 0.25% in volume. The heat capacity at constant pressure adds T·V·α·C·α, which is 0.0486 k per atom at 300 K.

| T (K) | γ = αBV/Cv | α along a (10⁻⁶/K) | along b | along c | α volume | Volume over the static one (%) | Cp (J/(K mol of atoms)) |
| --- | --- | --- | --- | --- | --- | --- | --- |
| 30 | 1.180 | 3.55 | 5.30 | 12.02 | 18.70 | 0.277 | 6.177 |
| 40 | 1.019 | 4.66 | 5.73 | 16.17 | 23.33 | 0.298 | 8.927 |
| 50 | 0.917 | 5.52 | 5.95 | 19.21 | 26.58 | 0.323 | 11.308 |
| 75 | 0.779 | 6.87 | 6.39 | 23.60 | 31.28 | 0.396 | 15.692 |
| 100 | 0.715 | 7.74 | 6.83 | 25.59 | 33.71 | 0.477 | 18.438 |
| 125 | 0.682 | 8.44 | 7.20 | 26.55 | 35.17 | 0.564 | 20.210 |
| 150 | 0.663 | 9.02 | 7.46 | 27.05 | 36.14 | 0.653 | 21.407 |
| 200 | 0.642 | 9.90 | 7.78 | 27.49 | 37.32 | 0.837 | 22.865 |
| 250 | 0.633 | 10.48 | 7.94 | 27.66 | 37.97 | 1.025 | 23.689 |
| 300 | 0.627 | 10.86 | 8.04 | 27.73 | 38.37 | 1.216 | 24.208 |
| 350 | 0.624 | 11.12 | 8.10 | 27.77 | 38.62 | 1.409 | 24.566 |
| 400 | 0.622 | 11.30 | 8.14 | 27.79 | 38.80 | 1.602 | 24.831 |
| 450 | 0.621 | 11.43 | 8.17 | 27.80 | 38.92 | 1.796 | 25.038 |
| 500 | 0.620 | 11.53 | 8.19 | 27.81 | 39.01 | 1.991 | 25.209 |
| 600 | 0.618 | 11.66 | 8.22 | 27.81 | 39.13 | 2.382 | 25.485 |
| 700 | 0.617 | 11.74 | 8.23 | 27.82 | 39.20 | 2.774 | 25.710 |

Under 30 K the mesh is too coarse for the few modes that count. By 800 K the strain from warming has passed 1.7% in the mean or 3% in one direction, and a theory of first order gives no value.

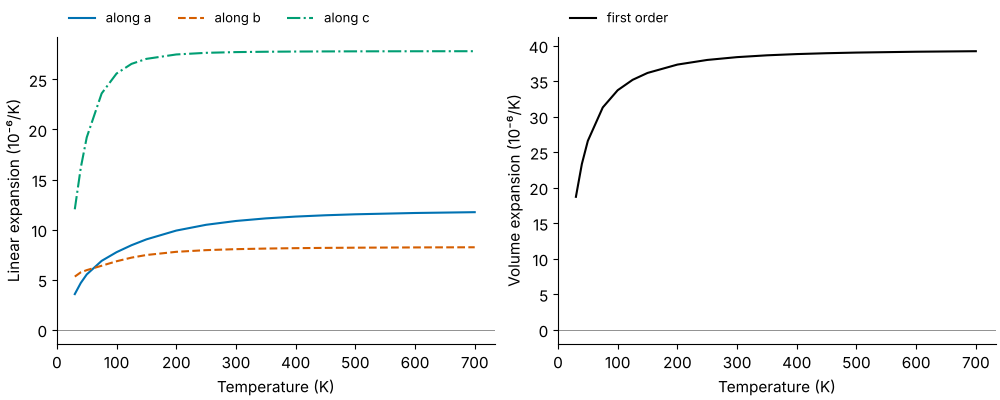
The coefficients of thermal expansion of S7, along the conventional cell's axes to first order (left) and of its volume (right). The first-order curves end before the strain from warming passes 1.7% in the mean or 3% in one direction.

#### The quasi-harmonic approximation over volume

At each of these volumes the cell's shape and the atoms were relaxed in the static potential, and the phonons were calculated again. Energies are in meV per atom, the static one being measured from the static minimum.

| Change (%) | Volume (Å³/atom) | Static energy | Static pressure (GPa) | Lowest mode (THz) | Mean (THz) | Phonons' free energy at 0 K | 300 K | 600 K | 900 K | In the fit |
| --- | --- | --- | --- | --- | --- | --- | --- | --- | --- | --- |
| −3.5 | 26.034 | 2.92 | 1.064 | 0.04 | 4.088 | 25.36 | −46.95 | −204.34 | −401.66 | no |
| −2.0 | 26.439 | 0.88 | 0.562 | 0.04 | 4.058 | 25.18 | −47.57 | −205.53 | −403.45 | no |
| −1.0 | 26.708 | 0.20 | 0.249 | 0.02 | 4.031 | 25.01 | −48.25 | −206.86 | −405.42 | no |
| 0.0 | 26.978 | 0.00 | 0.000 | 0.02 | 4.009 | 24.87 | −48.91 | −208.16 | −407.35 | no |
| 1.0 | 27.248 | 0.20 | −0.236 | 0.09i | 3.989 | 24.75 | −49.51 | −209.30 | −409.05 | no |
| 2.0 | 27.518 | 0.78 | −0.438 | 0.13i | 3.973 | 24.65 | −49.99 | −210.24 | −410.43 | no |
| 3.5 | 27.922 | 2.20 | −0.684 | 0.22i | 3.955 | 24.53 | −50.60 | −211.41 | −412.17 | no |
| 5.0 | 28.327 | 4.19 | −0.884 | 0.29i | 3.941 | 24.45 | −51.14 | −212.46 | −413.72 | no |
| 7.0 | 28.867 | 7.54 | −1.090 | 0.35i | 3.926 | 24.35 | −51.63 | −213.36 | −415.00 | no |
| 9.5 | 29.541 | 12.49 | −1.239 | 0.45i | 3.916 | 24.29 | −52.07 | −214.15 | −416.11 | no |

Modes that are imaginary or under 0.1 THz are left out of the sums, and take their entropy with them. So the fit uses the longest run of volumes round the static one in which a real lowest mode keeps a third of its frequency, the share that is left out changes by under 0.05%, the cell relaxed, and the results lie on smooth curves.

Fewer than five volumes remain, or the least free energy lies outside them even at 0 K, so this route gives no value.

#### Error bars

The first-order calculation was repeated with a supercell of 98 atoms, a mesh of 14×8×4 and strains of ±1.0%. Its lowest mode is 0.61i THz. At 300 K the two runs give the following.

| Run | α along a (10⁻⁶/K) | along b | along c | α volume | γ = αBV/Cv | Static B (GPa) | Cp (J/(K mol of atoms)) | Entropy (J/(K mol of atoms)) |
| --- | --- | --- | --- | --- | --- | --- | --- | --- |
| Main | 10.86 | 8.04 | 27.73 | 38.37 | 0.63 | 23.96 | 24.21 | 41.87 |
| Repeated | 8.47 | 20.77 | 19.73 | 51.21 | 0.86 | 24.55 | 24.03 | 41.66 |

| Value | Source | Arithmetic | Change |
| --- | --- | --- | --- |
| Volume expansion, first order (10⁻⁶/K) | supercell, mesh and strain | 51.21 − 38.37 | 12.84 |
| Grüneisen parameter, αBV/Cv | supercell, mesh and strain | 0.86 − 0.63 | 0.23 |
| Cp (J/(K mol of atoms)) | supercell, mesh and strain | 24.03 − 24.21 | −0.18 |
| Cp (J/(K mol of atoms)) | the expansion's bar | 2 × 12.84/66.25 × 0.40, which is Cp − Cv; 66.25 is the sum of the principal expansions without their signs | 0.16 |
| Vibrational entropy (J/(K mol of atoms)) | supercell, mesh and strain | 41.66 − 41.87 | −0.21 |
| Static bulk modulus (GPa) | supercell, mesh and strain | 24.55 − 23.96 | 0.59 |

A value's bar is the root of the sum of the squares of its changes, and at least one in the last place that is printed.

### The polymorph's values

| At 300 K | Value | Error bar | The bar covers |
| --- | --- | --- | --- |
| Volume expansion, first order (10⁻⁶/K) | 38.4 | ±12.8 | supercell, mesh and strain |
| Grüneisen parameter, αBV/Cv | 0.63 | ±0.23 | supercell, mesh and strain |
| Cp (J/(K mol of atoms)) | 24.21 | ±0.24 | supercell, mesh and strain; the expansion's bar |
| Vibrational entropy (J/(K mol of atoms)) | 41.87 | ±0.21 | supercell, mesh and strain |
| Static bulk modulus (GPa) | 24.0 | ±0.6 | supercell, mesh and strain |
| Cp (J/(g K)) | 0.257 | ±0.003 | supercell, mesh and strain; the expansion's bar |
| Debye temperature of the hot limit, from the mean square frequency (K) | 299 | not calculated | nothing |

The linear expansion of S7 at 300 K, to first order and in 10⁻⁶/K, is:

| Run | Along a | Along b | Along c | Least principal value | Middle | Greatest |
| --- | --- | --- | --- | --- | --- | --- |
| Main | 10.9 | 8.0 | 27.7 | −13.9 | 10.9 | 41.4 |
| Repeated with other settings | 8.5 | 20.8 | 19.7 | 8.5 | 17.9 | 24.8 |

As a test, six supercells were drawn from the harmonic phonons' own distribution of displacements, with zero-point motion. This is the rms force that the harmonic constants miss in them, as a share of the whole, at the first of 100, 300 and 600 K where it passes 40%. A large share need not shift an element's mean frequency much.

| T (K) | All atoms of S7 | F | Mn | As | Te |
| --- | --- | --- | --- | --- | --- |
| 600 | 48% | 45% | 56% | 32% | 48% |

No bar covers anharmonicity beyond the quasi-harmonic level or the functional's error. Over all directions, the two runs' linear expansions of S7 differ by up to 38.7 × 10⁻⁶/K, or 70% of the range of the main run's principal values, so the anisotropy isn't resolved. For S7 the route over volume gave too little to compare with, so the expansion's bar lacks the two theories' difference, which may be its largest part. With the force constants interpolated between the supercell's own wave vectors, S7 has imaginary modes down to 0.20i THz, which are left out of any sum that meets them. At q = (0, 1/8, 3/8) in the conventional cell's reciprocal axes, interpolation gives 0.20i THz, and a supercell that holds that wave vector gives 0.39 THz. So that mode is an artefact of the interpolation. The potential has no spins, so magnetic order, its heat capacity and its coupling to the lattice are left out. In S7 48% of the rms force at 600 K isn't harmonic, so its values at that temperature and above are rough. No separate long-range electric term is added to the phonons, so the splitting of longitudinal from transverse optical modes is missing at Γ and rough near it. Values above room temperature assume that the phase survives.



## Inelastic neutron scattering of polymorph S7

The phonons here are calculated in the learned interatomic potential that was used for the structure search.

A neutron that creates a phonon loses that phonon's energy, so the scattering at each momentum transfer Q maps the spectrum. For one mode of angular frequency ω and eigenvector e, the strength is |Σ b·exp(−Q·U·Q/2)·(Q·e)/√m|²·(n + 1)·ħ/(2ω). Σ runs over the primitive cell's N atoms, b is the natural element's coherent scattering length in pymatgen's table, U the atom's mean square displacement, m its mass and n the mode's occupation. The dynamical matrix is taken at Q with the atoms' positions in its phases, so e already holds the phase factor through which the atoms interfere. S(Q, E) is the sum of the strengths in an energy bin, averaged over the directions of Q, and divided by N and by the bin's width. Modes under 0.1 THz are left out.

### Polymorph S7

The phonons are the learned potential's, from a supercell of 196 atoms. In each of 40 shells of Q, 0.25 1/Å thick, 100 vectors were drawn at random. The table gives S(Q, E) in thousandths of fm² per meV and atom, averaged over ranges of Q in 1/Å. Empty rows are skipped. Below the optical modes the scattering comes from few of the vectors, and is the least sure. Warming fills the low modes, but its thermal factor also weakens every one-phonon line, so the warm spectrum can lie under the cold one at high energies.

| Energy (meV) | 20 K, Q 0 to 2 | 20 K, Q 2 to 4 | 20 K, Q 4 to 6 | 20 K, Q 6 to 8 | 20 K, Q 8 to 10 | 300 K, Q 2 to 10 |
| --- | --- | --- | --- | --- | --- | --- |
| 0.0 to 1.5 | 1.0 | 33.5 | 48.1 | 106.7 | 166.7 | 445.6 |
| 1.5 to 2.9 | 2.4 | 30.1 | 58.8 | 110.6 | 172.0 | 353.3 |
| 2.9 to 4.4 | 4.2 | 49.3 | 118.8 | 206.1 | 327.1 | 471.9 |
| 4.4 to 5.8 | 6.2 | 61.3 | 157.1 | 279.6 | 427.8 | 509.2 |
| 5.8 to 7.3 | 5.8 | 50.0 | 127.2 | 218.2 | 330.8 | 340.7 |
| 7.3 to 8.7 | 3.5 | 36.8 | 101.6 | 177.7 | 258.1 | 239.9 |
| 8.7 to 10.2 | 3.9 | 27.1 | 72.8 | 125.3 | 193.6 | 147.7 |
| 10.2 to 11.6 | 4.0 | 33.6 | 87.2 | 158.2 | 235.7 | 164.7 |
| 11.6 to 13.1 | 3.4 | 20.1 | 54.5 | 98.6 | 141.6 | 91.6 |
| 13.1 to 14.5 | 2.8 | 17.3 | 43.9 | 76.9 | 119.7 | 67.5 |
| 14.5 to 16.0 | 1.9 | 13.6 | 35.9 | 65.9 | 96.6 | 51.7 |
| 16.0 to 17.4 | 2.0 | 12.1 | 33.2 | 60.7 | 88.4 | 43.7 |
| 17.4 to 18.9 | 2.6 | 17.4 | 45.5 | 73.3 | 116.0 | 53.3 |
| 18.9 to 20.4 | 2.8 | 19.6 | 50.2 | 88.4 | 131.0 | 60.9 |
| 20.4 to 21.8 | 4.1 | 21.4 | 54.4 | 100.8 | 144.9 | 65.9 |
| 21.8 to 23.3 | 3.0 | 14.7 | 41.8 | 75.3 | 116.2 | 48.2 |
| 23.3 to 24.7 | 1.5 | 6.3 | 16.9 | 34.8 | 49.4 | 19.5 |
| 24.7 to 26.2 | 1.0 | 7.2 | 18.4 | 30.5 | 46.8 | 19.3 |
| 26.2 to 27.6 | 1.7 | 10.1 | 24.8 | 43.7 | 70.6 | 26.1 |
| 27.6 to 29.1 | 0.6 | 3.2 | 9.9 | 16.7 | 25.4 | 9.8 |
| 29.1 to 30.5 | 0.6 | 6.2 | 18.2 | 32.3 | 42.5 | 17.6 |
| 30.5 to 32.0 | 0.7 | 6.2 | 14.6 | 24.3 | 33.9 | 14.0 |
| 32.0 to 33.4 | 0.4 | 3.7 | 7.6 | 14.1 | 21.7 | 8.2 |
| 33.4 to 34.9 | 0.2 | 3.0 | 8.5 | 15.8 | 20.3 | 8.3 |
| 34.9 to 36.4 | 0.3 | 2.4 | 7.0 | 12.1 | 16.6 | 6.5 |
| 36.4 to 37.8 | 0.5 | 3.3 | 6.8 | 13.3 | 18.9 | 7.0 |
| 42.2 to 43.6 | 0.0 | 0.0 | 0.0 | 0.0 | 0.0 | 0.0 |
| 43.6 to 45.1 | 0.2 | 2.5 | 4.9 | 8.6 | 14.8 | 4.8 |
| 45.1 to 46.5 | 0.2 | 1.7 | 2.5 | 4.6 | 8.9 | 2.7 |
| 46.5 to 48.0 | 0.2 | 1.4 | 3.7 | 8.7 | 9.8 | 3.6 |
| 48.0 to 49.4 | 0.9 | 4.6 | 12.3 | 20.6 | 28.3 | 10.1 |
| 53.8 to 55.3 | 0.3 | 1.5 | 4.4 | 6.6 | 10.3 | 3.5 |
| 55.3 to 56.7 | 1.3 | 7.2 | 16.7 | 33.8 | 44.0 | 15.4 |

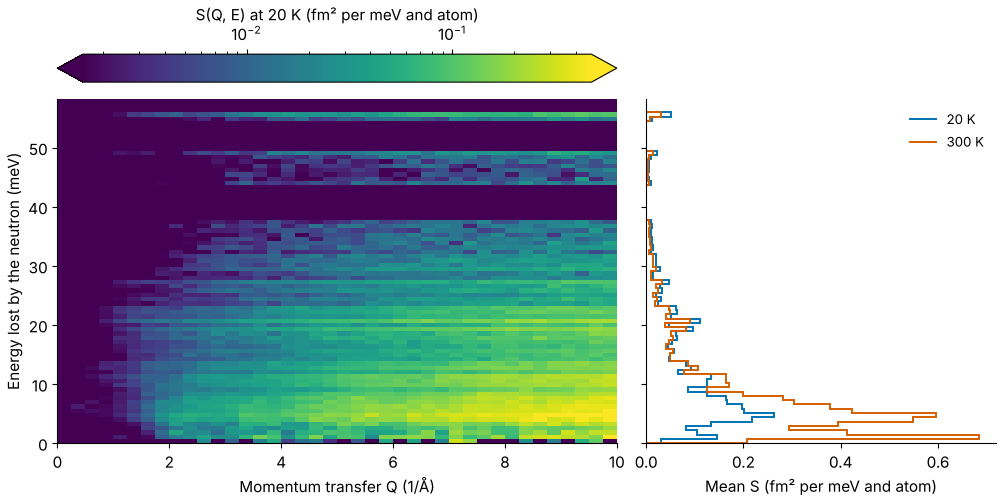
The coherent one-phonon scattering by a powder of S7 at 20 K (left, on a logarithmic scale), and its mean over Q from 2 to 10 1/Å at two temperatures (right). The speckle comes from sampling 100 vectors in each shell of Q.

These are the peaks of the mean spectrum at 20 K. A peak is a bin, 0.73 meV wide, that stands over three combined standard errors above the dip between it and any higher one. The search starts after the first bin that lies wholly above 0.1 THz, and at most the ten highest are listed.

| Energy (meV) | THz | S (fm² per meV and atom) | Standard error of S over ten batches of directions |
| --- | --- | --- | --- |
| 4.7 | 1.14 | 0.2622 | ±0.0065 |
| 11.3 | 2.72 | 0.1322 | ±0.0010 |
| 12.7 | 3.08 | 0.0920 | ±0.0021 |
| 15.6 | 3.78 | 0.0562 | ±0.0009 |
| 19.3 | 4.66 | 0.0968 | ±0.0029 |
| 20.7 | 5.01 | 0.1097 | ±0.0029 |
| 22.2 | 5.36 | 0.0633 | ±0.0018 |
| 24.4 | 5.89 | 0.0295 | ±0.0015 |
| 27.3 | 6.59 | 0.0461 | ±0.0007 |
| 55.6 | 13.45 | 0.0508 | ±0.0017 |

### Limits

As a test, six supercells were drawn from the harmonic phonons' own distribution of displacements, with zero-point motion. This is the rms force that the harmonic constants miss in them, as a share of the whole, at the first of 100, 300 and 600 K where it passes 40%. A large share need not shift an element's mean frequency much.

| T (K) | All atoms of S7 | F | Mn | As | Te |
| --- | --- | --- | --- | --- | --- |
| 600 | 48% | 45% | 56% | 32% | 48% |

The bars cover the sampling alone. Incoherent scattering, absorption, scattering by several phonons and the modes' widths are left out, as is which Q and E an instrument can reach. With the force constants interpolated between the supercell's own wave vectors, S7 has imaginary modes down to 0.20i THz, which are left out of any sum that meets them. At q = (0, 1/8, 3/8) in the conventional cell's reciprocal axes, interpolation gives 0.20i THz, and a supercell that holds that wave vector gives 0.39 THz. So that mode is an artefact of the interpolation. In S7 48% of the rms force at 600 K isn't harmonic, so its values at that temperature and above are rough. No separate long-range electric term is added to the phonons, so the splitting of longitudinal from transverse optical modes is missing at Γ and rough near it. The potential has no spins, and magnetic scattering is left out.

## Powder patterns and thermal motion of polymorph S7

DFT here is VASP in r²SCAN+rVV10.

The phonons here are calculated in the learned interatomic potential that was used for the structure search.

A powder pattern is how a laboratory would recognise the phase. The lines' places follow from the cell by Bragg's law, λ = 2d sin θ, and their strengths from the structure factor F = Σ f·exp(−2π² g·U·g)·exp(2πi g·r), summed over the atoms. Here g is the reciprocal vector of length 1/d, r an atom's place, U its tensor of mean square displacements, and f its scattering strength. For X-rays f starts at the atomic number and falls with sin θ/λ, and for neutrons it's a fixed length, which doesn't grow with the atomic number. Both come from standard tables for neutral, natural atoms. The wavelength is set to λ = 1.5406 Å (copper Kα₁) throughout.

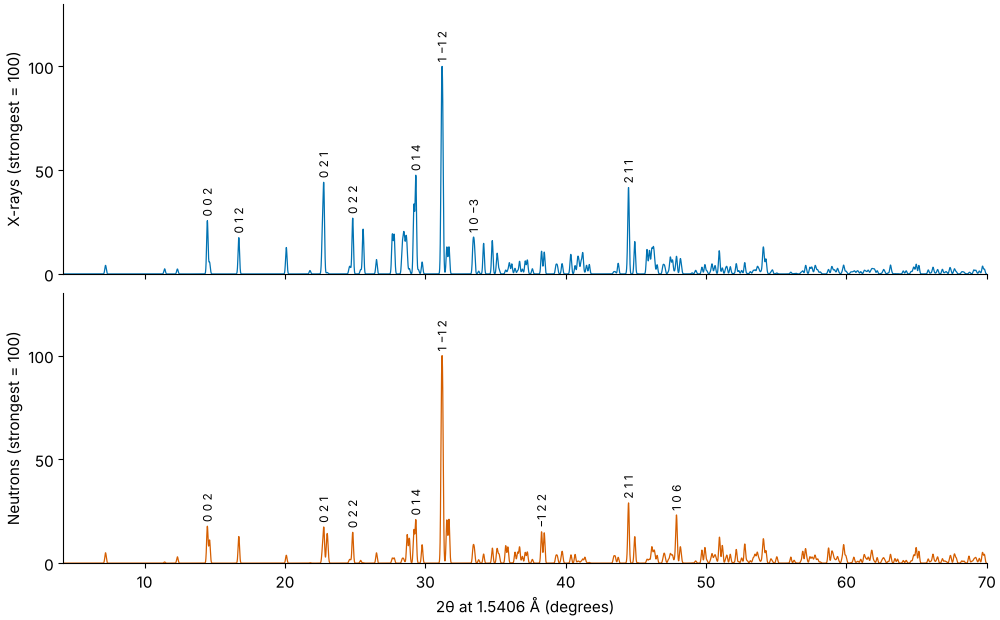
The calculated powder pattern of S7, for X-rays (top) and neutrons (bottom). Lines are given a full width of 0.12°, and some strong peaks are labelled, in the conventional cell of S7, by the reflection that adds the most at their top.

### Polymorph S7

DFT's static cell, in P1, has a = 4.054, b = 8.100 and c = 12.500 Å, with α = 78.4°, β = 80.8° and γ = 75.8°. The thermal strain comes from the learned potential's phonons in twelve strained cells. To first order it is the elastic compliance times Σ E·γ/V, where E is a mode's energy with its zero-point part, γ its Grüneisen tensor and V the volume. At 300 K that gives 0.40%, 0.26% and 0.84% along a, b and c. The cell then has a = 4.070, b = 8.121 and c = 12.606 Å, with α = 77.5°, β = 80.9° and γ = 75.8°, which is 1.2% larger in volume. The fractional coordinates are left as DFT's.

#### Thermal motion

An atom of mass m has U = Σ E·e·e*/(m·ω²), averaged over the mesh's wave vectors and summed over the branches, where E is a mode's energy with its zero-point part and e the atom's part of its eigenvector. These come from the learned potential's harmonic phonons, on a mesh of 20×10×6. A finite mesh misses a little of the longest waves' motion. At 300 K the distinct sites have the following, in Å², with B = 8π²U for the mean.

| Element and Wyckoff letter | x | y | z | Least U | Middle | Greatest | Mean U | B |
| --- | --- | --- | --- | --- | --- | --- | --- | --- |
| F a | 0.2773 | 0.4616 | 0.0440 | 0.0130 | 0.0138 | 0.0317 | 0.0195 | 1.54 |
| F a | 0.8718 | 0.2486 | 0.0653 | 0.0118 | 0.0179 | 0.0255 | 0.0184 | 1.45 |
| Mn a | 0.4026 | 0.1813 | 0.0697 | 0.0120 | 0.0137 | 0.0276 | 0.0178 | 1.40 |
| Mn a | 0.7625 | 0.5299 | 0.0059 | 0.0137 | 0.0148 | 0.0329 | 0.0205 | 1.62 |
| As a | 0.7015 | 0.3825 | 0.2856 | 0.0145 | 0.0157 | 0.0185 | 0.0162 | 1.28 |
| As a | 0.2944 | 0.8080 | 0.6661 | 0.0159 | 0.0165 | 0.0201 | 0.0175 | 1.38 |
| Te a | 0.0309 | 0.7072 | 0.2920 | 0.0130 | 0.0185 | 0.0334 | 0.0216 | 1.71 |
| Te a | 0.5350 | 0.5282 | 0.4608 | 0.0152 | 0.0207 | 0.0287 | 0.0215 | 1.70 |
| Te a | 0.8915 | 0.4864 | 0.7870 | 0.0150 | 0.0162 | 0.0289 | 0.0200 | 1.58 |
| Te a | 0.1385 | 0.9078 | 0.8637 | 0.0153 | 0.0168 | 0.0188 | 0.0169 | 1.34 |
| Te a | 0.5106 | 0.2039 | 0.8254 | 0.0144 | 0.0173 | 0.0231 | 0.0183 | 1.44 |
| Te a | 0.5633 | 0.8171 | 0.1149 | 0.0109 | 0.0180 | 0.0191 | 0.0160 | 1.26 |
| Te a | 0.2976 | 0.1530 | 0.3169 | 0.0150 | 0.0159 | 0.0201 | 0.0170 | 1.34 |
| Te a | 0.7569 | 0.9894 | 0.5620 | 0.0149 | 0.0152 | 0.0303 | 0.0201 | 1.59 |

| T (K) | Mean U of F | Mean U of Mn | Mean U of As | Mean U of Te |
| --- | --- | --- | --- | --- |
| 0 | 0.0045 | 0.0027 | 0.0022 | 0.0019 |
| 100 | 0.0078 | 0.0070 | 0.0061 | 0.0066 |
| 200 | 0.0132 | 0.0129 | 0.0114 | 0.0127 |
| 300 | 0.0189 | 0.0191 | 0.0169 | 0.0189 |
| 400 | 0.0249 | 0.0253 | 0.0224 | 0.0252 |
| 600 | 0.0369 | 0.0379 | 0.0335 | 0.0377 |
| 900 | 0.0550 | 0.0567 | 0.0501 | 0.0566 |

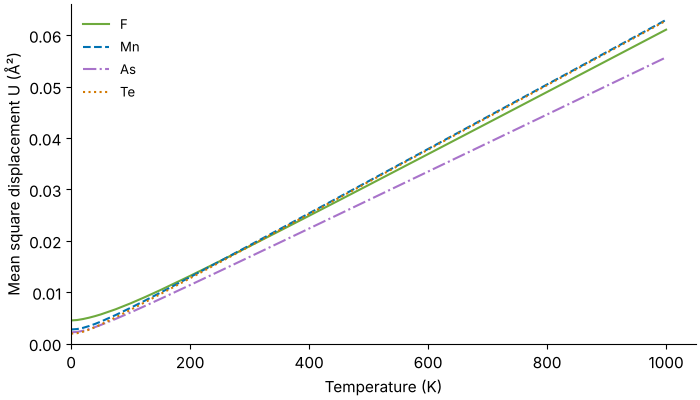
The harmonic mean square displacement along one direction in S7, averaged over directions and over each element's atoms. What remains at 0 K is zero-point motion.

#### The strongest X-ray line, worked through

For 1 −1 2, d = 2.8684 Å, so 2θ = 31.16° and sin θ/λ = 0.1743 per Å. Each element's sum is over its atoms in the calculated cell of 14, and holds their phases and thermal factors.

| Element | f (electrons) | Sum, real part | Imaginary part |
| --- | --- | --- | --- |
| F | 7.15 | 0.810 | −1.504 |
| Mn | 19.89 | −0.584 | 1.691 |
| As | 27.26 | 1.141 | −1.481 |
| Te | 43.25 | 6.301 | −3.247 |

Adding f times each sum gives |F| = 337.1 electrons. The line's strength is |F|² times the number of equivalent reflections, 2, times the Lorentz and polarisation factor (1 + cos²2θ)/(sin²θ·cos θ) = 24.9. Neutrons have the same form without the factor 1 + cos²2θ.

#### Lines

From 2θ = 3.1° to 70°, 280 distinct reflections reach 1% of the strongest for X-rays or for neutrons. These are the 150 strongest. Reflections that overlap are listed apart.

| h k l | d (Å) | 2θ (°) | Equivalents | X-ray F (electrons) | X-ray strength (strongest = 100) | Neutron F (fm) | Neutron strength (strongest = 100) |
| --- | --- | --- | --- | --- | --- | --- | --- |
| 0 0 1 | 12.2287 | 7.22 | 2 | 18.3 | 5.9 | 4.3 | 7.2 |
| 0 1 0 | 7.7346 | 11.43 | 2 | 22.4 | 3.5 | 2.3 | 0.8 |
| 0 1 1 | 7.1660 | 12.34 | 2 | 23.8 | 3.4 | 5.7 | 4.4 |
| 0 0 2 | 6.1144 | 14.47 | 2 | 91.8 | 36.6 | 16.0 | 25.4 |
| 0 1 −1 | 6.0487 | 14.63 | 2 | 43.1 | 7.9 | 12.8 | 15.8 |
| 0 1 2 | 5.2996 | 16.72 | 2 | 87.8 | 25.0 | 15.7 | 18.4 |
| 0 1 −2 | 4.4141 | 20.10 | 2 | 90.6 | 18.2 | 10.2 | 5.4 |
| 1 0 0 | 3.9208 | 22.66 | 2 | 66.1 | 7.6 | 2.4 | 0.2 |
| 0 1 3 | 3.9190 | 22.67 | 2 | 98.6 | 16.8 | 14.3 | 8.4 |
| 1 1 1 | 3.9103 | 22.72 | 2 | 69.1 | 8.2 | 2.9 | 0.3 |
| 0 2 1 | 3.9016 | 22.77 | 2 | 177.6 | 53.9 | 24.0 | 23.5 |
| 0 2 0 | 3.8673 | 22.98 | 2 | 16.4 | 0.5 | 15.4 | 9.5 |
| 1 0 1 | 3.8609 | 23.02 | 2 | 14.6 | 0.4 | 13.7 | 7.5 |
| 1 1 0 | 3.8549 | 23.05 | 2 | 14.5 | 0.4 | 13.7 | 7.5 |
| 1 0 −1 | 3.6181 | 24.58 | 2 | 50.3 | 3.7 | 7.0 | 1.7 |
| 1 1 2 | 3.6066 | 24.66 | 2 | 49.2 | 3.5 | 7.2 | 1.8 |
| 0 2 2 | 3.5830 | 24.83 | 2 | 164.0 | 38.4 | 24.9 | 21.3 |
| 1 0 2 | 3.4817 | 25.56 | 2 | 107.8 | 15.6 | 2.4 | 0.2 |
| 1 1 −1 | 3.4802 | 25.58 | 2 | 107.3 | 15.4 | 2.3 | 0.2 |
| 0 1 −3 | 3.3579 | 26.52 | 2 | 89.3 | 9.9 | 15.3 | 7.1 |
| 1 −1 0 | 3.2235 | 27.65 | 2 | 153.1 | 26.6 | 11.1 | 3.4 |
| 1 2 1 | 3.2084 | 27.78 | 2 | 153.1 | 26.4 | 11.3 | 3.5 |
| 1 0 −2 | 3.1450 | 28.36 | 2 | 125.6 | 17.0 | 9.9 | 2.6 |
| 1 1 3 | 3.1353 | 28.45 | 2 | 127.5 | 17.4 | 9.7 | 2.5 |
| 1 −1 1 | 3.1280 | 28.51 | 2 | 127.7 | 17.3 | 4.4 | 0.5 |
| 1 2 0 | 3.1164 | 28.62 | 2 | 136.1 | 19.6 | 4.0 | 0.4 |
| 0 2 3 | 3.1088 | 28.69 | 2 | 103.5 | 11.3 | 13.4 | 4.7 |
| −1 1 1 | 3.1061 | 28.72 | 2 | 54.3 | 3.1 | 24.1 | 15.2 |
| 1 2 2 | 3.0906 | 28.87 | 2 | 59.3 | 3.6 | 25.6 | 17.0 |
| 0 0 4 | 3.0572 | 29.19 | 2 | 213.9 | 46.3 | 29.8 | 22.5 |
| 0 1 4 | 3.0430 | 29.33 | 2 | 258.1 | 66.8 | 34.3 | 29.5 |
| 0 2 −2 | 3.0244 | 29.51 | 2 | 54.2 | 2.9 | 1.4 | 0.0 |
| 1 1 −2 | 2.9987 | 29.77 | 2 | 66.6 | 4.3 | 16.8 | 6.9 |
| 1 0 3 | 2.9978 | 29.78 | 2 | 63.8 | 3.9 | 15.6 | 5.9 |
| 1 −1 2 | 2.8684 | 31.16 | 2 | 337.1 | 100.0 | 66.8 | 100.0 |
| 1 2 −1 | 2.8610 | 31.24 | 2 | 333.5 | 97.3 | 66.4 | 98.3 |
| −1 1 2 | 2.8348 | 31.53 | 2 | 146.5 | 18.4 | 36.7 | 29.6 |
| 1 2 3 | 2.8215 | 31.69 | 2 | 147.7 | 18.5 | 37.2 | 30.0 |
| 1 0 −3 | 2.6803 | 33.40 | 2 | 152.9 | 17.7 | 21.0 | 8.6 |
| 1 1 4 | 2.6730 | 33.50 | 2 | 150.4 | 17.0 | 20.5 | 8.2 |
| 0 3 1 | 2.6230 | 34.16 | 2 | 170.7 | 21.0 | 18.3 | 6.3 |
| 0 3 0 | 2.5782 | 34.77 | 2 | 165.8 | 19.1 | 16.7 | 5.1 |
| 0 2 −3 | 2.5767 | 34.79 | 2 | 77.9 | 4.2 | 17.4 | 5.5 |
| 1 1 −3 | 2.5547 | 35.10 | 2 | 95.7 | 6.2 | 16.2 | 4.7 |
| 1 0 4 | 2.5529 | 35.12 | 2 | 93.1 | 5.9 | 16.3 | 4.8 |
| 1 −1 3 | 2.5461 | 35.22 | 2 | 49.1 | 1.6 | 13.5 | 3.3 |
| 1 2 −2 | 2.5421 | 35.28 | 2 | 54.3 | 2.0 | 14.8 | 3.9 |
| −1 1 3 | 2.5111 | 35.73 | 2 | 63.5 | 2.6 | 26.3 | 12.0 |
| 1 2 4 | 2.5007 | 35.88 | 2 | 58.6 | 2.2 | 25.3 | 11.1 |
| 1 −2 0 | 2.4933 | 35.99 | 2 | 108.1 | 7.5 | 3.6 | 0.2 |
| 1 3 1 | 2.4821 | 36.16 | 2 | 104.3 | 6.9 | 3.5 | 0.2 |
| −1 2 1 | 2.4667 | 36.39 | 2 | 61.2 | 2.4 | 21.2 | 7.5 |
| 1 3 2 | 2.4548 | 36.58 | 2 | 58.7 | 2.1 | 21.1 | 7.4 |
| 0 0 5 | 2.4457 | 36.72 | 2 | 118.6 | 8.7 | 26.0 | 11.2 |
| 0 3 −1 | 2.4331 | 36.91 | 2 | 74.1 | 3.3 | 16.9 | 4.7 |
| 1 −2 1 | 2.4200 | 37.12 | 2 | 121.3 | 8.8 | 21.3 | 7.4 |
| 1 3 0 | 2.4107 | 37.27 | 2 | 126.4 | 9.5 | 21.9 | 7.7 |
| 0 3 3 | 2.3887 | 37.63 | 2 | 78.4 | 3.6 | 12.8 | 2.6 |
| −1 2 2 | 2.3492 | 38.28 | 2 | 166.8 | 15.6 | 37.6 | 21.7 |
| 1 3 3 | 2.3380 | 38.47 | 2 | 164.3 | 15.0 | 37.2 | 21.0 |
| 1 0 −4 | 2.2902 | 39.31 | 2 | 101.8 | 5.5 | 17.7 | 4.6 |
| 1 1 5 | 2.2848 | 39.41 | 2 | 100.1 | 5.3 | 17.5 | 4.4 |
| 0 2 5 | 2.2660 | 39.75 | 2 | 115.6 | 6.9 | 21.2 | 6.4 |
| 1 −1 4 | 2.2342 | 40.34 | 2 | 94.2 | 4.4 | 6.3 | 0.6 |
| 1 2 −3 | 2.2322 | 40.37 | 2 | 88.7 | 3.9 | 6.2 | 0.5 |
| 0 3 −2 | 2.2318 | 40.38 | 2 | 110.3 | 6.1 | 18.6 | 4.8 |
| 0 1 −5 | 2.2165 | 40.67 | 2 | 108.0 | 5.7 | 20.9 | 6.0 |
| 0 2 −4 | 2.2071 | 40.85 | 2 | 141.7 | 9.8 | 8.7 | 1.0 |
| −1 1 4 | 2.2026 | 40.94 | 2 | 124.7 | 7.5 | 8.8 | 1.0 |
| 1 2 5 | 2.1948 | 41.09 | 2 | 127.3 | 7.8 | 8.9 | 1.1 |
| 1 1 −4 | 2.1894 | 41.20 | 2 | 128.0 | 7.8 | 10.6 | 1.5 |
| 1 0 5 | 2.1876 | 41.23 | 2 | 124.9 | 7.4 | 10.6 | 1.5 |
| 0 3 4 | 2.1807 | 41.37 | 2 | 35.9 | 0.6 | 17.4 | 4.1 |
| −1 2 3 | 2.1748 | 41.49 | 2 | 112.2 | 5.9 | 5.5 | 0.4 |
| 1 3 4 | 2.1652 | 41.68 | 2 | 118.5 | 6.5 | 6.1 | 0.5 |
| 1 −2 3 | 2.0822 | 43.43 | 2 | 56.9 | 1.4 | 18.7 | 4.3 |
| 1 3 −2 | 2.0775 | 43.53 | 2 | 57.5 | 1.4 | 18.9 | 4.3 |
| 0 1 6 | 2.0678 | 43.74 | 2 | 132.6 | 7.3 | 18.2 | 4.0 |
| 0 0 6 | 2.0381 | 44.41 | 2 | 123.5 | 6.2 | 17.5 | 3.6 |
| 2 1 1 | 2.0352 | 44.48 | 2 | 376.0 | 56.8 | 58.5 | 40.1 |
| 0 3 −3 | 2.0162 | 44.92 | 2 | 238.2 | 22.3 | 39.9 | 18.3 |
| −1 2 4 | 1.9802 | 45.79 | 2 | 194.7 | 14.3 | 12.5 | 1.7 |
| 1 0 −5 | 1.9784 | 45.83 | 2 | 94.5 | 3.4 | 10.4 | 1.2 |
| 1 1 6 | 1.9744 | 45.93 | 2 | 95.0 | 3.4 | 10.7 | 1.3 |
| 1 3 5 | 1.9724 | 45.98 | 2 | 191.0 | 13.6 | 12.1 | 1.6 |
| 0 4 1 | 1.9671 | 46.11 | 2 | 95.0 | 3.3 | 16.7 | 3.1 |
| 0 3 5 | 1.9662 | 46.13 | 2 | 130.9 | 6.3 | 16.3 | 2.9 |
| 1 −3 0 | 1.9653 | 46.15 | 2 | 128.2 | 6.1 | 20.9 | 4.8 |
| 1 −1 5 | 1.9619 | 46.24 | 2 | 139.4 | 7.2 | 13.3 | 2.0 |
| 1 2 −4 | 1.9611 | 46.26 | 2 | 144.8 | 7.7 | 14.2 | 2.2 |
| 1 4 1 | 1.9577 | 46.34 | 2 | 126.2 | 5.8 | 20.4 | 4.6 |
| 0 4 2 | 1.9508 | 46.51 | 2 | 131.8 | 6.3 | 22.1 | 5.3 |
| 0 4 0 | 1.9336 | 46.95 | 2 | 91.1 | 2.9 | 14.5 | 2.3 |
| 1 −3 1 | 1.9148 | 47.44 | 2 | 162.4 | 9.2 | 21.8 | 5.0 |
| 0 2 −5 | 1.9127 | 47.50 | 2 | 96.1 | 3.2 | 11.2 | 1.3 |
| 1 4 0 | 1.9083 | 47.61 | 2 | 161.8 | 9.0 | 21.7 | 4.9 |
| 1 1 −5 | 1.8987 | 47.87 | 2 | 130.9 | 5.8 | 40.7 | 17.2 |
| 1 0 6 | 1.8971 | 47.91 | 2 | 134.0 | 6.1 | 41.0 | 17.4 |
| 0 4 3 | 1.8882 | 48.15 | 2 | 129.1 | 5.6 | 26.6 | 7.3 |
| 0 1 −6 | 1.8864 | 48.20 | 2 | 94.6 | 3.0 | 17.2 | 3.0 |
| −1 3 3 | 1.8328 | 49.71 | 2 | 121.5 | 4.6 | 30.5 | 9.0 |
| 1 4 4 | 1.8254 | 49.92 | 2 | 122.9 | 4.7 | 30.4 | 8.9 |
| 2 −1 0 | 1.8081 | 50.43 | 2 | 131.9 | 5.3 | 22.2 | 4.7 |
| 2 3 2 | 1.8008 | 50.65 | 2 | 131.9 | 5.2 | 22.3 | 4.7 |
| 0 4 4 | 1.7915 | 50.93 | 2 | 209.3 | 12.9 | 28.6 | 7.6 |
| −1 2 5 | 1.7903 | 50.97 | 2 | 113.5 | 3.8 | 35.2 | 11.6 |
| 1 3 6 | 1.7841 | 51.16 | 2 | 118.7 | 4.1 | 36.4 | 12.2 |
| 0 1 7 | 1.7765 | 51.39 | 2 | 104.8 | 3.2 | 15.9 | 2.3 |
| −2 1 1 | 1.7735 | 51.49 | 2 | 123.7 | 4.4 | 23.4 | 5.0 |
| 2 3 3 | 1.7658 | 51.73 | 2 | 119.4 | 4.1 | 22.4 | 4.6 |
| 0 4 −2 | 1.7524 | 52.15 | 2 | 159.1 | 7.1 | 32.5 | 9.5 |
| 1 −1 6 | 1.7339 | 52.75 | 2 | 121.8 | 4.0 | 27.5 | 6.6 |
| 1 2 −5 | 1.7337 | 52.76 | 2 | 116.7 | 3.7 | 26.7 | 6.3 |
| −1 1 6 | 1.7117 | 53.49 | 2 | 97.2 | 2.5 | 24.6 | 5.2 |
| 1 2 7 | 1.7073 | 53.64 | 2 | 100.5 | 2.7 | 25.4 | 5.5 |
| 2 1 −3 | 1.6955 | 54.04 | 2 | 158.6 | 6.5 | 27.1 | 6.2 |
| 2 0 −3 | 1.6944 | 54.08 | 2 | 194.8 | 9.8 | 31.7 | 8.5 |
| 2 1 5 | 1.6928 | 54.14 | 2 | 164.9 | 7.0 | 28.2 | 6.7 |
| 2 2 5 | 1.6890 | 54.27 | 2 | 195.2 | 9.7 | 31.6 | 8.4 |
| 0 2 −6 | 1.6790 | 54.62 | 2 | 65.0 | 1.1 | 18.7 | 2.9 |
| 0 1 −7 | 1.6398 | 56.04 | 2 | 72.0 | 1.2 | 22.9 | 4.2 |
| −1 2 6 | 1.6172 | 56.89 | 2 | 87.8 | 1.8 | 30.8 | 7.4 |
| 1 3 7 | 1.6124 | 57.08 | 2 | 88.4 | 1.8 | 30.9 | 7.4 |
| 2 −2 0 | 1.6117 | 57.10 | 2 | 131.6 | 3.9 | 16.6 | 2.1 |
| 2 4 2 | 1.6042 | 57.39 | 2 | 131.4 | 3.9 | 16.9 | 2.2 |
| 2 −2 1 | 1.6009 | 57.52 | 2 | 122.5 | 3.4 | 14.1 | 1.5 |
| 2 4 1 | 1.5941 | 57.79 | 2 | 132.0 | 3.9 | 16.5 | 2.1 |
| 0 5 1 | 1.5715 | 58.70 | 2 | 69.4 | 1.0 | 21.3 | 3.4 |
| 0 5 2 | 1.5707 | 58.74 | 2 | 96.7 | 2.0 | 32.1 | 7.6 |
| 2 1 −4 | 1.5657 | 58.94 | 2 | 95.7 | 1.9 | 24.7 | 4.5 |
| 2 1 6 | 1.5631 | 59.05 | 2 | 86.1 | 1.6 | 23.1 | 3.9 |
| 0 1 8 | 1.5556 | 59.36 | 2 | 129.4 | 3.5 | 23.6 | 4.1 |
| −1 4 3 | 1.5479 | 59.69 | 2 | 61.6 | 0.8 | 20.1 | 2.9 |
| 1 2 −6 | 1.5453 | 59.80 | 2 | 105.3 | 2.3 | 26.8 | 5.2 |
| 1 −1 7 | 1.5452 | 59.80 | 2 | 101.9 | 2.1 | 26.2 | 4.9 |
| 1 5 4 | 1.5423 | 59.93 | 2 | 63.0 | 0.8 | 20.7 | 3.1 |
| 0 0 8 | 1.5286 | 60.52 | 2 | 84.0 | 1.4 | 23.3 | 3.9 |
| 0 4 −4 | 1.5122 | 61.25 | 2 | 76.4 | 1.1 | 23.7 | 3.9 |
| 1 5 −1 | 1.5049 | 61.58 | 2 | 94.3 | 1.7 | 20.7 | 3.0 |
| 0 5 −1 | 1.5004 | 61.78 | 2 | 65.8 | 0.8 | 25.5 | 4.5 |
| 0 3 −6 | 1.4714 | 63.14 | 2 | 166.6 | 5.1 | 28.4 | 5.4 |
| −1 2 7 | 1.4648 | 63.46 | 2 | 35.8 | 0.2 | 21.8 | 3.2 |
| 2 −2 4 | 1.4342 | 64.97 | 2 | 193.8 | 6.4 | 37.4 | 8.9 |
| 2 4 −2 | 1.4305 | 65.16 | 2 | 185.6 | 5.9 | 35.9 | 8.2 |
| −2 3 2 | 1.3877 | 67.43 | 2 | 108.8 | 1.9 | 25.2 | 3.9 |
| 0 1 9 | 1.3828 | 67.71 | 2 | 116.0 | 2.1 | 25.6 | 4.0 |
| 2 5 4 | 1.3807 | 67.82 | 2 | 100.5 | 1.6 | 23.8 | 3.4 |
| 0 5 −3 | 1.3646 | 68.73 | 2 | 56.5 | 0.5 | 24.8 | 3.6 |
| −2 3 3 | 1.3481 | 69.69 | 2 | 165.2 | 4.0 | 25.4 | 3.7 |
| −1 5 2 | 1.3459 | 69.83 | 2 | 148.6 | 3.2 | 31.8 | 5.9 |

### Limits

As a test, six supercells were drawn from the harmonic phonons' own distribution of displacements, with zero-point motion. This is the rms force that the harmonic constants miss in them, as a share of the whole, at the first of 100, 300 and 600 K where it passes 40%. A large share need not shift an element's mean frequency much.

| T (K) | All atoms of S7 | F | Mn | As | Te |
| --- | --- | --- | --- | --- | --- |
| 600 | 48% | 45% | 56% | 32% | 48% |

Texture, absorption, anomalous scattering and diffuse scattering are left out. The neutron pattern is the nuclei's alone, with no magnetic lines. With the force constants interpolated between the supercell's own wave vectors, S7 has imaginary modes down to 0.20i THz, which are left out of any sum that meets them. At q = (0, 1/8, 3/8) in the conventional cell's reciprocal axes, interpolation gives 0.20i THz, and a supercell that holds that wave vector gives 0.39 THz. So that mode is an artefact of the interpolation. In S7 48% of the rms force at 600 K isn't harmonic, so its values at that temperature and above are rough. No separate long-range electric term is added to the phonons, so the splitting of longitudinal from transverse optical modes is missing at Γ and rough near it. Fluorescence from Mn would raise the background at this wavelength (copper Kα₁).



The expansion behind the warm cell proved to hang on the size of the strains used to find it, so that cell and its lines' angles are rough.

Further known sources of error: the form of the fit or interpolation.

## Local structure and the atoms' vibrations of polymorph S7

The phonons here are calculated in the learned interatomic potential that was used for the structure search.

Total scattering and X-ray absorption fine structure see distances between atoms, blurred by vibration. Neighbours tend to move together, so the blur is less than their separate motions would give. For two atoms joined by the unit vector d, the mean square relative displacement is σ² = d·U₁·d + d·U₂·d − 2⟨(d·u₁)(d·u₂)⟩, where U is an atom's own mean square displacement and the last term is summed over all the phonons with their phases.

### Polymorph S7

The phonons are the learned potential's, from a supercell of 196 atoms and a mesh of 20×10×6 wave vectors. Distances are those of its static structure, with no thermal expansion.

#### Near contacts

Each row is a set of contacts that symmetry makes equal, in the first shell of its two elements. Two elements are listed if their shortest distance is within 1.25 times the larger of their nearest-neighbour distances. A shell ends at the widest gap in their distances that begins within 1.35 times the shortest. σ² is in Å². The last column is the share of the two atoms' separate motion at 300 K that their moving together removes.

| Pair | Length (Å) | In the primitive cell | σ² at 20 K | σ² at 100 K | σ² at 200 K | σ² at 300 K | σ² at 450 K | σ² at 600 K | Correlation |
| --- | --- | --- | --- | --- | --- | --- | --- | --- | --- |
| F–F | 2.584 | 2 | 0.0052 | 0.0057 | 0.0073 | 0.0094 | 0.0131 | 0.0169 | 67% |
| Mn–F | 2.069 | 2 | 0.0033 | 0.0035 | 0.0043 | 0.0054 | 0.0073 | 0.0094 | 78% |
| Mn–F | 2.113 | 2 | 0.0039 | 0.0042 | 0.0054 | 0.0070 | 0.0097 | 0.0126 | 77% |
| Mn–F | 2.165 | 1 | 0.0044 | 0.0048 | 0.0064 | 0.0085 | 0.0120 | 0.0156 | 70% |
| Mn–F | 2.223 | 1 | 0.0055 | 0.0064 | 0.0093 | 0.0128 | 0.0185 | 0.0242 | 67% |
| As–F | 3.092 | 1 | 0.0073 | 0.0101 | 0.0167 | 0.0239 | 0.0351 | 0.0465 | 38% |
| As–F | 3.622 | 2 | 0.0073 | 0.0119 | 0.0205 | 0.0297 | 0.0438 | 0.0581 | 29% |
| Mn–Te | 2.800 | 1 | 0.0027 | 0.0034 | 0.0054 | 0.0077 | 0.0113 | 0.0149 | 86% |
| Mn–Te | 2.810 | 1 | 0.0026 | 0.0033 | 0.0053 | 0.0076 | 0.0111 | 0.0146 | 70% |
| Mn–Te | 2.827 | 1 | 0.0027 | 0.0035 | 0.0057 | 0.0081 | 0.0119 | 0.0157 | 72% |
| Mn–Te | 3.013 | 1 | 0.0040 | 0.0065 | 0.0115 | 0.0169 | 0.0250 | 0.0332 | 61% |
| Mn–Te | 3.066 | 1 | 0.0050 | 0.0094 | 0.0173 | 0.0255 | 0.0380 | 0.0505 | 46% |
| Mn–Te | 3.588 | 2 | 0.0052 | 0.0118 | 0.0222 | 0.0328 | 0.0490 | 0.0652 | 12% |
| Te–As | 2.607 | 1 | 0.0017 | 0.0019 | 0.0028 | 0.0039 | 0.0056 | 0.0073 | 87% |
| Te–As | 2.663 | 2 | 0.0020 | 0.0024 | 0.0037 | 0.0053 | 0.0077 | 0.0101 | 85% |
| Te–As | 2.665 | 1 | 0.0020 | 0.0024 | 0.0038 | 0.0053 | 0.0077 | 0.0102 | 85% |
| Te–As | 2.683 | 2 | 0.0021 | 0.0025 | 0.0040 | 0.0056 | 0.0082 | 0.0108 | 83% |
| Te–Te | 2.949 | 2 | 0.0024 | 0.0040 | 0.0072 | 0.0105 | 0.0156 | 0.0208 | 71% |
| Te–Te | 2.966 | 2 | 0.0025 | 0.0044 | 0.0080 | 0.0117 | 0.0174 | 0.0231 | 74% |
| Te–Te | 3.046 | 2 | 0.0031 | 0.0063 | 0.0117 | 0.0172 | 0.0257 | 0.0342 | 65% |
| Te–Te | 3.056 | 2 | 0.0031 | 0.0062 | 0.0115 | 0.0170 | 0.0254 | 0.0338 | 54% |

Where a shell is narrow, a measurement sees its thermal σ² and the static variance of its lengths added together. By kind, and split at any gap of over 0.2 Å, these are:

| Pair | Contacts in the primitive cell | Mean length (Å) | Static variance (Å²) | Thermal σ² at 20 K (Å²) | At 300 K | Range of lengths (Å) | Range of σ² at 300 K |
| --- | --- | --- | --- | --- | --- | --- | --- |
| F–F | 2 | 2.584 | 0.0000 | 0.0052 | 0.0094 | 2.584 to 2.584 | 0.0094 to 0.0094 |
| Mn–F | 6 | 2.125 | 0.0030 | 0.0040 | 0.0077 | 2.069 to 2.223 | 0.0054 to 0.0128 |
| As–F from 3.09 Å | 1 | 3.092 | 0.0000 | 0.0073 | 0.0239 | 3.092 to 3.092 | 0.0239 to 0.0239 |
| As–F from 3.62 Å | 2 | 3.622 | 0.0000 | 0.0073 | 0.0297 | 3.622 to 3.622 | 0.0297 to 0.0297 |
| Mn–Te from 2.80 Å | 5 | 2.903 | 0.0127 | 0.0034 | 0.0132 | 2.800 to 3.066 | 0.0076 to 0.0255 |
| Mn–Te from 3.59 Å | 2 | 3.588 | 0.0000 | 0.0052 | 0.0328 | 3.588 to 3.588 | 0.0328 to 0.0328 |
| Te–As | 6 | 2.661 | 0.0007 | 0.0020 | 0.0052 | 2.607 to 2.683 | 0.0039 to 0.0056 |
| Te–Te | 8 | 3.004 | 0.0022 | 0.0028 | 0.0141 | 2.949 to 3.056 | 0.0105 to 0.0172 |

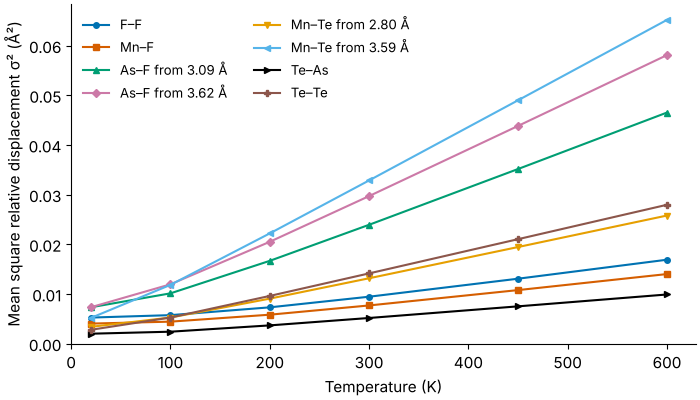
The mean σ² of each kind of near contact in S7. A stiff bond has a small value that rises slowly.

#### Pair distribution

Every pair within 13.5 Å adds a Gaussian of variance σ² at its distance. With ρᵢⱼ(r) the pairs of two elements per Å and per atom, each counted from both of its atoms, ρ the atoms per Å³ and w an element's weight, G(r) = Σ wᵢ·wⱼ·ρᵢⱼ(r)/(⟨w⟩²·r) − 4πr·ρ. Here ρ = 1/26.978. For X-rays w is taken as the atomic number, and for neutrons it is the natural element's scattering length in pymatgen's table. That length is negative for Mn, whose pairs with the other elements give negative peaks. At 300 K, in 1/Å²:

| r (Å) | X-rays | neutrons |
| --- | --- | --- |
| 1.20 | −0.56 | −0.56 |
| 1.30 | −0.61 | −0.61 |
| 1.40 | −0.65 | −0.65 |
| 1.50 | −0.70 | −0.70 |
| 1.60 | −0.75 | −0.75 |
| 1.70 | −0.79 | −0.79 |
| 1.80 | −0.84 | −0.84 |
| 1.90 | −0.87 | −0.98 |
| 2.00 | −0.80 | −1.83 |
| 2.10 | −0.73 | −2.71 |
| 2.20 | −0.88 | −2.04 |
| 2.30 | −1.02 | −1.39 |
| 2.40 | −1.10 | −1.06 |
| 2.50 | −0.93 | −0.32 |
| 2.60 | 0.28 | 1.83 |
| 2.70 | 0.73 | 1.48 |
| 2.80 | 0.30 | −0.85 |
| 2.90 | 0.84 | −0.26 |
| 3.00 | 1.05 | 0.50 |
| 3.10 | 0.39 | 0.18 |
| 3.20 | −0.29 | −0.15 |
| 3.30 | −0.53 | −0.15 |
| 3.40 | −0.47 | 0.08 |
| 3.50 | −0.26 | 0.60 |
| 3.60 | 0.03 | 1.34 |
| 3.70 | 0.21 | 1.66 |
| 3.80 | 0.47 | 1.68 |
| 3.90 | 1.16 | 2.17 |
| 4.00 | 1.78 | 2.53 |
| 4.10 | 1.75 | 1.78 |
| 4.20 | 1.28 | 0.65 |
| 4.30 | 0.69 | −0.13 |
| 4.40 | 0.18 | −0.70 |
| 4.50 | −0.23 | −1.29 |
| 4.60 | −0.55 | −1.66 |
| 4.70 | −0.70 | −1.70 |
| 4.80 | −0.69 | −1.78 |
| 4.90 | −0.72 | −1.90 |
| 5.00 | −0.88 | −1.85 |
| 5.10 | −1.05 | −1.58 |
| 5.20 | −1.05 | −1.12 |
| 5.30 | −0.87 | −0.59 |
| 5.40 | −0.63 | −0.10 |
| 5.50 | −0.47 | 0.27 |
| 5.60 | −0.39 | 0.44 |
| 5.70 | −0.35 | 0.30 |
| 5.80 | −0.22 | 0.04 |
| 5.90 | 0.10 | 0.03 |
| 6.00 | 0.30 | 0.27 |
| 6.10 | 0.20 | 0.65 |
| 6.20 | 0.27 | 1.16 |
| 6.30 | 0.61 | 1.48 |
| 6.40 | 0.87 | 1.48 |
| 6.50 | 0.95 | 1.31 |
| 6.60 | 0.94 | 1.11 |
| 6.70 | 0.88 | 0.87 |
| 6.80 | 0.74 | 0.55 |
| 6.90 | 0.57 | 0.20 |
| 7.00 | 0.37 | −0.07 |
| 7.10 | 0.10 | −0.26 |
| 7.20 | −0.23 | −0.52 |
| 7.30 | −0.55 | −0.92 |
| 7.40 | −0.77 | −1.35 |
| 7.50 | −0.79 | −1.46 |
| 7.60 | −0.61 | −1.05 |
| 7.70 | −0.35 | −0.35 |
| 7.80 | −0.05 | 0.41 |
| 7.90 | 0.27 | 1.14 |
| 8.00 | 0.33 | 1.29 |

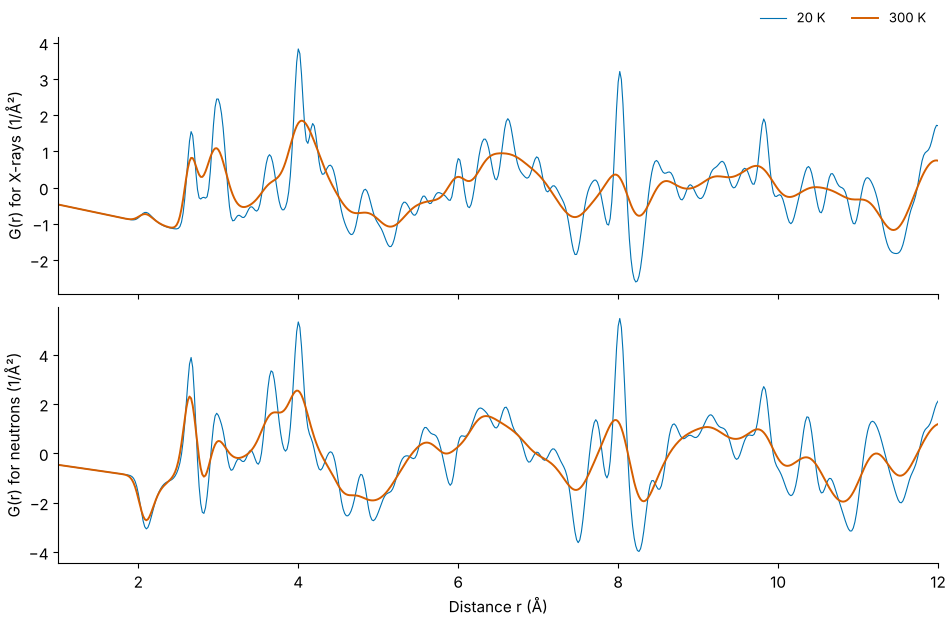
The reduced pair distribution function of S7 at 20 and 300 K, weighted for X-rays and for neutrons. The peaks' widths come from harmonic vibration alone, with no instrument's blur.

#### Kinetic energies and isotopes

An atom's kinetic energy K is half of its share of every mode's energy, and its mean force constant is its mass times its mean square angular frequency. K exceeds the classical 3kT/2 by an amount that, when hot, goes as the force constant over the mass, so among one element's sites the stiffest draws the heavy isotopes most. Modes too soft to count elsewhere are given their classical energy here. For a nominal isotope one unit heavier than the element's mean mass m, whether or not it has one, ln β = (K/kT − 3/2)/(m + 1), to first order in the mass. For the first site below at 300 K that is (44.322/25.852 − 1.5)/(19.00 + 1) = 10.72×10⁻³. Between two phases at equilibrium the difference of their 1000 ln β is the vibrational part of the fractionation, per thousand. In the heaviest elements the nucleus's size matters more.

| Element | Atoms | Nearest neighbour (Å) | K at 20 K (meV) | K at 300 K | K at 600 K | Force constant (N/m) | 1000 ln β at 300 K | At 600 K |
| --- | --- | --- | --- | --- | --- | --- | --- | --- |
| F | 1 | 2.113 | 24.055 | 44.322 | 80.417 | 87 | 10.72 | 2.77 |
| F | 1 | 2.069 | 24.374 | 44.723 | 80.649 | 94 | 11.50 | 2.99 |
| Mn | 1 | 2.069 | 15.153 | 41.267 | 78.827 | 111 | 1.72 | 0.44 |
| Mn | 1 | 2.113 | 14.713 | 40.981 | 78.674 | 98 | 1.52 | 0.39 |
| As | 1 | 2.607 | 14.082 | 40.752 | 78.554 | 119 | 1.01 | 0.25 |
| As | 1 | 2.663 | 13.248 | 40.504 | 78.427 | 104 | 0.88 | 0.22 |
| Te | 1 | 2.966 | 8.421 | 39.474 | 77.905 | 71 | 0.21 | 0.05 |
| Te | 1 | 2.607 | 8.328 | 39.547 | 77.944 | 79 | 0.23 | 0.06 |
| Te | 1 | 2.800 | 8.627 | 39.519 | 77.928 | 75 | 0.22 | 0.06 |
| Te | 1 | 2.665 | 8.381 | 39.482 | 77.910 | 72 | 0.21 | 0.05 |
| Te | 1 | 2.949 | 8.789 | 39.532 | 77.935 | 77 | 0.23 | 0.06 |
| Te | 1 | 2.810 | 9.820 | 39.716 | 78.028 | 96 | 0.28 | 0.07 |
| Te | 1 | 2.683 | 9.020 | 39.634 | 77.987 | 87 | 0.26 | 0.06 |
| Te | 1 | 2.663 | 8.566 | 39.591 | 77.965 | 83 | 0.24 | 0.06 |

### Limits

As a test, six supercells were drawn from the harmonic phonons' own distribution of displacements, with zero-point motion. This is the rms force that the harmonic constants miss in them, as a share of the whole, at the first of 100, 300 and 600 K where it passes 40%. A large share need not shift an element's mean frequency much.

| T (K) | All atoms of S7 | F | Mn | As | Te |
| --- | --- | --- | --- | --- | --- |
| 600 | 48% | 45% | 56% | 32% | 48% |

The motion is harmonic, so the peaks are symmetric. These values have no error bar of their own. With the force constants interpolated between the supercell's own wave vectors, S7 has imaginary modes down to 0.20i THz, which are left out of any sum that meets them. At q = (0, 1/8, 3/8) in the conventional cell's reciprocal axes, interpolation gives 0.20i THz, and a supercell that holds that wave vector gives 0.39 THz. So that mode is an artefact of the interpolation. The potential has no spins, so magnetic order, its heat capacity and its coupling to the lattice are left out. In S7 48% of the rms force at 600 K isn't harmonic, so its values at that temperature and above are rough. No separate long-range electric term is added to the phonons, so the splitting of longitudinal from transverse optical modes is missing at Γ and rough near it. A shell ends at the widest gap in its distances that begins within 1.35 times the shortest. For loose contacts a small change of structure can move that end far, so their counts and means can't be compared between polymorphs. The F–F contacts stop at 2.584 Å, and the next is at 4.001 Å. The As–F contacts stop at 3.622 Å, and the next is at 4.961 Å.
